# Simulated properties of Lu9Nb2Tl, polymorph S87

Lu9Nb2Tl is treated as an alloy, with no charges. A structure search gave the polymorphs and their orderings their names. “The learned potential” is the interatomic potential of that search. These logs supplement a report on the compound, whose other calculations supply the inputs that aren't derived here.

S87, an ordered state, as calculated in r²SCAN+rVV10 with no U, in fractional coordinates:
Cm; a 4.900, b 4.900, c 105.889, α 90.0, β 90.0, γ 90.0
Lu 2a 0.199 0.000 0.957
Lu 2a 0.699 0.000 0.888
Lu 2a 0.196 0.000 0.669
Lu 2a 0.198 0.000 0.800
Lu 2a 0.699 0.000 0.935
Lu 2a 0.199 0.000 0.839
Lu 2a 0.698 0.000 0.777
Lu 2a 0.199 0.000 0.912
Lu 2a 0.198 0.000 0.754
Lu 2a 0.697 0.000 0.692
Lu 2a 0.695 0.000 0.600
Lu 2a 0.193 0.000 0.532
Lu 2a 0.697 0.000 0.731
Lu 2a 0.696 0.000 0.646
Lu 2a 0.194 0.000 0.577
Lu 2a 0.693 0.000 0.508
Lu 2a 0.195 0.000 0.623
Lu 2a 0.694 0.000 0.554
Lu 2a 0.193 0.000 0.413
Lu 2a 0.693 0.000 0.389
Lu 2a 0.696 0.000 0.157
Lu 2a 0.193 0.000 0.459
Lu 2a 0.195 0.000 0.226
Lu 2a 0.194 0.000 0.310
Lu 2a 0.693 0.000 0.435
Lu 2a 0.194 0.000 0.271
Lu 2a 0.196 0.000 0.180
Lu 2a 0.198 0.000 0.088
Lu 2a 0.699 0.000 0.019
Lu 2a 0.694 0.000 0.249
Lu 2a 0.197 0.000 0.134
Lu 2a 0.698 0.000 0.065
Lu 2a 0.199 0.000 0.997
Lu 2a 0.695 0.000 0.203
Lu 2a 0.697 0.000 0.111
Lu 2a 0.199 0.000 0.042
Nb 2a 0.199 0.000 0.870
Nb 2a 0.699 0.000 0.857
Nb 2a 0.693 0.000 0.477
Nb 2a 0.694 0.000 0.328
Nb 2a 0.193 0.000 0.371
Nb 2a 0.693 0.000 0.357
Nb 2a 0.193 0.000 0.342
Nb 2a 0.193 0.000 0.489
Tl 2a 0.699 0.000 0.820
Tl 2a 0.699 0.000 0.977
Tl 2a 0.197 0.000 0.712
Tl 2a 0.694 0.000 0.291
Lu has 12 or 13 neighbours at 3.11–4.12 Å (uncounted ones from 4.11); Nb has 9 or 10 neighbours at 2.76–3.35 Å; Tl has 8 neighbours at 3.19–3.21 Å.

A calculation below may use another cell or other axes, or relax the structure again.

## Thermal expansion and heat capacity of polymorph S87

The phonons here are calculated in the learned interatomic potential that was used for the structure search.

A harmonic crystal doesn't expand. A real one does because its frequencies change with strain, so that straining it can lower the phonons' free energy at the cost of some elastic energy. Two routes are taken. The first expands to first order about the static structure, which gives every direction. The second finds the least of the free energy over several volumes, which also gives the bulk modulus against temperature, but it keeps the static shape of the cell at each volume. Neither includes the change of frequency that the phonons' own amplitudes bring.

### Polymorph S87

The structure (Cm, 48 atoms) was taken from DFT and relaxed again in the learned potential, since phonons need a structure at rest in the forces that are used. Its volume went from 26.486 to 26.485 Å³ per atom, a change of 0.0%, and the furthest that an atom moved within the cell was 0.028 Å. The conventional cell is then a = 4.900, b = 4.900 and c = 105.886 Å, with α = 90.0°, β = 90.0° and γ = 90.0°.

The force constants come from moving each of the 48 atoms of the primitive cell by ±0.02 Å along three axes, in a supercell of 3408 atoms whose shortest repeat is 29.6 Å. On a mesh of 22×22×2 wave vectors, which avoids Γ, the frequencies reach 6.28 THz and average 2.75 THz. The lowest is 0.17 THz, so none is imaginary.

The mesh's modes are spread as follows, per atom of the crystal. Each mode is divided among the elements by their shares of its kinetic energy.

| Frequency (THz) | All | Nb | Lu | Tl |
| --- | --- | --- | --- | --- |
| 0.00 to 0.21 | 0.0005 | 0.0000 | 0.0004 | 0.0001 |
| 0.21 to 0.42 | 0.0034 | 0.0003 | 0.0027 | 0.0004 |
| 0.42 to 0.63 | 0.0070 | 0.0005 | 0.0057 | 0.0008 |
| 0.63 to 0.84 | 0.0182 | 0.0012 | 0.0147 | 0.0023 |
| 0.84 to 1.05 | 0.0303 | 0.0017 | 0.0242 | 0.0044 |
| 1.05 to 1.26 | 0.0552 | 0.0028 | 0.0427 | 0.0097 |
| 1.26 to 1.47 | 0.0976 | 0.0040 | 0.0710 | 0.0226 |
| 1.47 to 1.67 | 0.1275 | 0.0055 | 0.0955 | 0.0265 |
| 1.67 to 1.88 | 0.1991 | 0.0074 | 0.1541 | 0.0375 |
| 1.88 to 2.09 | 0.2565 | 0.0110 | 0.2068 | 0.0386 |
| 2.09 to 2.30 | 0.2619 | 0.0129 | 0.2281 | 0.0209 |
| 2.30 to 2.51 | 0.2744 | 0.0133 | 0.2440 | 0.0171 |
| 2.51 to 2.72 | 0.2293 | 0.0116 | 0.2080 | 0.0098 |
| 2.72 to 2.93 | 0.2426 | 0.0142 | 0.2211 | 0.0072 |
| 2.93 to 3.14 | 0.2840 | 0.0184 | 0.2553 | 0.0103 |
| 3.14 to 3.35 | 0.3614 | 0.0293 | 0.3173 | 0.0149 |
| 3.35 to 3.56 | 0.1550 | 0.0366 | 0.0967 | 0.0218 |
| 3.56 to 3.77 | 0.0508 | 0.0252 | 0.0223 | 0.0034 |
| 3.77 to 3.98 | 0.0467 | 0.0307 | 0.0149 | 0.0010 |
| 3.98 to 4.19 | 0.0426 | 0.0291 | 0.0128 | 0.0006 |
| 4.19 to 4.40 | 0.0304 | 0.0265 | 0.0038 | 0.0001 |
| 4.40 to 4.61 | 0.0238 | 0.0216 | 0.0021 | 0.0000 |
| 4.61 to 4.81 | 0.0296 | 0.0284 | 0.0012 | 0.0000 |
| 4.81 to 5.02 | 0.0244 | 0.0231 | 0.0013 | 0.0000 |
| 5.02 to 5.23 | 0.0203 | 0.0197 | 0.0007 | 0.0000 |
| 5.23 to 5.44 | 0.0286 | 0.0277 | 0.0009 | 0.0000 |
| 5.44 to 5.65 | 0.0412 | 0.0401 | 0.0010 | 0.0000 |
| 5.65 to 5.86 | 0.0467 | 0.0461 | 0.0006 | 0.0000 |
| 5.86 to 6.07 | 0.0087 | 0.0086 | 0.0000 | 0.0000 |
| 6.07 to 6.28 | 0.0024 | 0.0024 | 0.0000 | 0.0000 |

#### Heat capacity and entropy

With x = hν/kT, a mode adds k·x²eˣ/(eˣ − 1)² to the heat capacity, k[x/(eˣ − 1) − ln(1 − e⁻ˣ)] to the entropy, and hν/2 + kT ln(1 − e⁻ˣ) to the free energy. These are averaged over the mesh, and given per atom. The mean square frequency is 8.60 THz², which corresponds to a Debye temperature of (h/k)·√(5⟨ν²⟩/3) = 182 K.

| T (K) | Free energy (meV) | Energy (meV) | Entropy (k) | Cv (k) | Cv (J/(g K)) |
| --- | --- | --- | --- | --- | --- |
| 0 | 17.07 | 17.07 | 0.0000 | 0.0000 | 0.0000 |
| 30 | 16.80 | 17.79 | 0.3819 | 0.9152 | 0.0465 |
| 40 | 16.34 | 18.79 | 0.7135 | 1.3958 | 0.0709 |
| 50 | 15.57 | 20.16 | 1.0665 | 1.7634 | 0.0895 |
| 75 | 12.35 | 24.63 | 1.8988 | 2.3089 | 0.1172 |
| 100 | 7.48 | 29.91 | 2.6032 | 2.5716 | 0.1306 |
| 125 | 1.22 | 35.62 | 3.1936 | 2.7120 | 0.1377 |
| 150 | −6.22 | 41.56 | 3.6960 | 2.7943 | 0.1419 |
| 200 | −23.98 | 53.81 | 4.5134 | 2.8809 | 0.1463 |
| 250 | −44.87 | 66.32 | 5.1612 | 2.9227 | 0.1484 |
| 300 | −68.29 | 78.97 | 5.6963 | 2.9459 | 0.1496 |
| 350 | −93.84 | 91.70 | 6.1516 | 2.9601 | 0.1503 |
| 400 | −121.22 | 104.47 | 6.5475 | 2.9694 | 0.1508 |
| 450 | −150.20 | 117.28 | 6.8976 | 2.9757 | 0.1511 |
| 500 | −180.60 | 130.11 | 7.2114 | 2.9803 | 0.1513 |
| 600 | −245.16 | 155.82 | 7.7554 | 2.9863 | 0.1516 |
| 700 | −314.03 | 181.57 | 8.2160 | 2.9899 | 0.1518 |
| 800 | −386.59 | 207.35 | 8.6154 | 2.9923 | 0.1519 |
| 900 | −462.38 | 233.14 | 8.9680 | 2.9939 | 0.1520 |
| 1000 | −541.04 | 258.95 | 9.2835 | 2.9951 | 0.1521 |

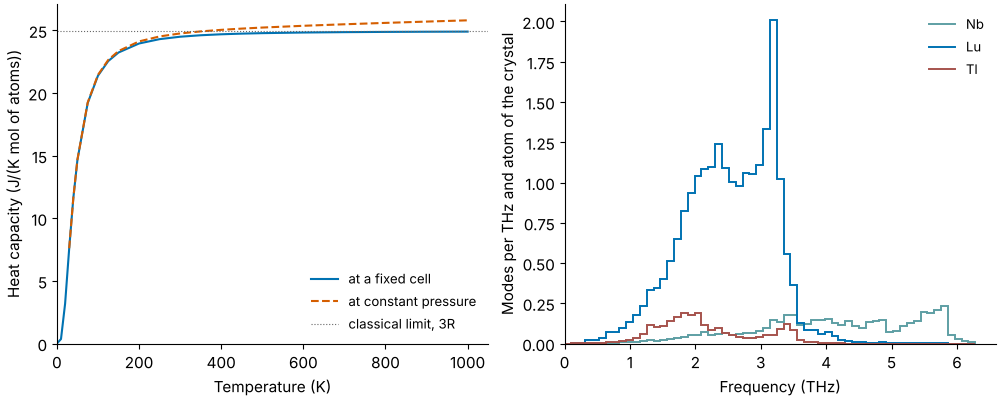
The lattice's heat capacity in S87 (left), and the density of the phonons from which it comes, divided among the elements by their shares of each mode's kinetic energy (right).

#### Stiffness

The cell was strained by ±0.6% in each of the six Voigt directions, with shears as engineering strains, and its atoms were relaxed each time. x, y and z are the Cartesian axes in which the conventional cell's unit vectors are a = (1.000, 0.000, 0.000), b = (0.000, 1.000, 0.000), c = (0.000, 0.000, 1.000). Stresses are in GPa, and positive in tension.

| Strain | xx | yy | zz | yz | xz | xy | Energy (meV/atom) | Largest shift (Å) |
| --- | --- | --- | --- | --- | --- | --- | --- | --- |
| +xx | 0.547 | 0.206 | 0.257 | 0.000 | 0.000 | 0.000 | 0.274 | 0.013 |
| −xx | −0.562 | −0.216 | −0.269 | 0.000 | 0.000 | 0.000 | 0.279 | 0.013 |
| +yy | 0.206 | 0.547 | 0.257 | 0.000 | 0.000 | 0.000 | 0.274 | 0.013 |
| −yy | −0.216 | −0.562 | −0.269 | 0.000 | 0.000 | 0.000 | 0.279 | 0.013 |
| +zz | 0.259 | 0.259 | 0.475 | 0.000 | 0.000 | 0.000 | 0.237 | 0.015 |
| −zz | −0.269 | −0.269 | −0.482 | 0.000 | 0.000 | 0.000 | 0.239 | 0.016 |
| +yz | 0.000 | −0.003 | −0.002 | 0.252 | 0.000 | 0.000 | 0.125 | 0.020 |
| −yz | 0.000 | −0.003 | −0.002 | −0.252 | 0.000 | 0.000 | 0.125 | 0.020 |
| +xz | −0.003 | 0.000 | −0.002 | 0.000 | 0.252 | 0.000 | 0.125 | 0.020 |
| −xz | −0.003 | 0.000 | −0.002 | 0.000 | −0.252 | 0.000 | 0.125 | 0.020 |
| +xy | −0.003 | −0.003 | 0.000 | 0.000 | 0.000 | 0.238 | 0.119 | 0.000 |
| −xy | −0.003 | −0.003 | 0.000 | 0.000 | 0.000 | −0.238 | 0.119 | 0.000 |

Each column of the stiffness is the difference between two such stresses over 0.012. So C₁₁ = (0.547 − (−0.562))/0.012 = 92.5 GPa. Making the matrix symmetric and giving it the relaxed structure's symmetry changes no entry by more than 0.1 GPa.

| C (GPa) | xx | yy | zz | yz | xz | xy |
| --- | --- | --- | --- | --- | --- | --- |
| xx | 92.5 | 35.1 | 43.9 | 0.0 | 0.0 | 0.0 |
| yy | 35.1 | 92.5 | 43.9 | 0.0 | 0.0 | 0.0 |
| zz | 43.9 | 43.9 | 79.8 | 0.0 | 0.0 | 0.0 |
| yz | 0.0 | 0.0 | 0.0 | 42.0 | 0.0 | 0.0 |
| xz | 0.0 | 0.0 | 0.0 | 0.0 | 42.0 | 0.0 |
| xy | 0.0 | 0.0 | 0.0 | 0.0 | 0.0 | 39.6 |

Its least eigenvalue is 37.1 GPa, so it resists every strain. Its inverse is the compliance S, and one over the sum of S's upper left nine entries is the static bulk modulus under even pressure, 56.7 GPa.

#### Grüneisen parameters

The force constants were calculated again in each of the twelve strained cells. A mode with eigenvector e and angular frequency ω then has γᵢ = −⟨e|∂D/∂εᵢ|e⟩/(2ω²) = −∂ln ω/∂εᵢ, where D is the dynamical matrix, and its volume parameter is the mean of γ along x, y and z. The optical modes at Γ are these. Each tensor is given the relaxed structure's symmetry, since a supercell can have less. Modes within 0.005 THz share their mean.

| Mode | THz | Mostly | γ xx | γ yy | γ zz | γ volume |
| --- | --- | --- | --- | --- | --- | --- |
| 4 | 0.19 | Lu 73% | 0.78 | 0.78 | 2.02 | 1.20 |
| 5 | 0.19 | Lu 72% | 0.78 | 0.78 | 2.02 | 1.20 |
| 6 | 0.20 | Lu 87% | 0.33 | 0.33 | 1.89 | 0.85 |
| 7 | 0.20 | Lu 88% | 0.33 | 0.33 | 1.89 | 0.85 |
| 8 | 0.25 | Lu 70% | 1.21 | 1.21 | 1.51 | 1.31 |
| 9 | 0.27 | Lu 91% | 1.04 | 1.04 | 1.79 | 1.29 |
| 10 | 0.36 | Lu 79% | 0.41 | 0.41 | 1.98 | 0.93 |
| 11 | 0.37 | Lu 78% | 0.41 | 0.41 | 1.98 | 0.93 |
| 12 | 0.40 | Lu 82% | 0.69 | 0.69 | 2.15 | 1.18 |
| 13 | 0.40 | Lu 82% | 0.69 | 0.69 | 2.15 | 1.18 |
| 14 | 0.52 | Lu 77% | 1.09 | 1.09 | 1.71 | 1.30 |
| 15 | 0.53 | Lu 82% | 1.17 | 1.17 | 1.63 | 1.32 |
| 16 | 0.55 | Lu 79% | 0.54 | 0.54 | 1.97 | 1.02 |
| 17 | 0.55 | Lu 80% | 0.54 | 0.54 | 1.97 | 1.02 |
| 18 | 0.58 | Lu 80% | 0.67 | 0.67 | 2.06 | 1.13 |
| 19 | 0.58 | Lu 80% | 0.67 | 0.67 | 2.06 | 1.13 |
| 20 | 0.75 | Lu 77% | 0.87 | 0.87 | 2.00 | 1.25 |
| 21 | 0.75 | Lu 80% | 0.87 | 0.87 | 2.00 | 1.25 |
| 22 | 0.75 | Lu 79% | 0.87 | 0.87 | 2.00 | 1.25 |
| 23 | 0.78 | Lu 79% | 0.53 | 0.53 | 2.18 | 1.08 |
| 24 | 0.78 | Lu 79% | 0.53 | 0.53 | 2.18 | 1.08 |
| 25 | 0.82 | Lu 90% | 1.16 | 1.16 | 1.46 | 1.26 |
| 26 | 0.94 | Lu 85% | 0.66 | 0.66 | 2.03 | 1.12 |
| 27 | 0.94 | Lu 85% | 0.66 | 0.66 | 2.03 | 1.12 |
| 28 | 0.98 | Lu 81% | 0.66 | 0.66 | 2.08 | 1.13 |
| 29 | 0.98 | Lu 81% | 0.66 | 0.66 | 2.08 | 1.13 |
| 30 | 0.99 | Lu 75% | 1.26 | 1.26 | 1.48 | 1.34 |
| 31 | 1.10 | Lu 79% | 0.70 | 0.70 | 2.22 | 1.21 |
| 32 | 1.10 | Lu 79% | 0.70 | 0.70 | 2.22 | 1.21 |
| 33 | 1.11 | Lu 90% | 0.96 | 0.96 | 1.60 | 1.17 |
| 34 | 1.17 | Lu 86% | 0.81 | 0.81 | 2.10 | 1.24 |
| 35 | 1.17 | Lu 86% | 0.81 | 0.81 | 2.10 | 1.24 |
| 36 | 1.28 | Lu 79% | 1.07 | 1.07 | 1.76 | 1.30 |
| 37 | 1.30 | Lu 85% | 0.75 | 0.75 | 2.17 | 1.22 |
| 38 | 1.30 | Lu 85% | 0.75 | 0.75 | 2.17 | 1.22 |
| 39 | 1.33 | Lu 79% | 0.92 | 0.92 | 1.93 | 1.25 |
| 40 | 1.33 | Lu 79% | 0.92 | 0.92 | 1.93 | 1.25 |
| 41 | 1.33 | Lu 87% | 0.92 | 0.92 | 1.93 | 1.25 |
| 42 | 1.47 | Lu 85% | 0.82 | 0.82 | 2.27 | 1.30 |
| 43 | 1.47 | Lu 85% | 0.82 | 0.82 | 2.27 | 1.30 |
| 44 | 1.50 | Lu 76% | 1.12 | 1.12 | 1.46 | 1.23 |
| 45 | 1.50 | Lu 79% | 0.85 | 0.85 | 2.16 | 1.29 |
| 46 | 1.50 | Lu 79% | 0.85 | 0.85 | 2.16 | 1.29 |
| 47 | 1.60 | Lu 89% | 1.22 | 1.22 | 1.68 | 1.37 |
| 48 | 1.63 | Lu 79% | 0.82 | 0.82 | 2.31 | 1.32 |
| 49 | 1.63 | Lu 79% | 0.82 | 0.82 | 2.31 | 1.32 |
| 50 | 1.68 | Lu 85% | 0.80 | 0.80 | 2.11 | 1.23 |
| 51 | 1.68 | Lu 85% | 0.80 | 0.80 | 2.11 | 1.23 |
| 52 | 1.76 | Lu 78% | 1.30 | 1.30 | 1.79 | 1.46 |
| 53 | 1.79 | Lu 76% | 0.96 | 0.96 | 1.94 | 1.28 |
| 54 | 1.79 | Lu 76% | 0.96 | 0.96 | 1.94 | 1.28 |
| 55 | 1.79 | Lu 83% | 0.96 | 0.96 | 1.94 | 1.28 |
| 56 | 1.83 | Lu 88% | 0.85 | 0.85 | 2.23 | 1.31 |
| 57 | 1.83 | Lu 89% | 0.85 | 0.85 | 2.23 | 1.31 |
| 58 | 1.93 | Lu 74% | 0.84 | 0.84 | 2.27 | 1.32 |
| 59 | 1.93 | Lu 74% | 0.84 | 0.84 | 2.27 | 1.32 |
| 60 | 1.94 | Lu 77% | 1.39 | 1.39 | 1.69 | 1.49 |
| 61 | 2.00 | Lu 74% | 0.97 | 0.97 | 2.27 | 1.40 |
| 62 | 2.00 | Lu 74% | 0.97 | 0.97 | 2.27 | 1.40 |
| 63 | 2.01 | Lu 77% | 1.37 | 1.37 | 1.47 | 1.40 |
| 64 | 2.07 | Lu 78% | 0.93 | 0.93 | 2.36 | 1.41 |
| 65 | 2.07 | Lu 78% | 0.93 | 0.93 | 2.36 | 1.41 |
| 66 | 2.13 | Lu 80% | 1.33 | 1.33 | 1.39 | 1.35 |
| 67 | 2.17 | Lu 69% | 1.00 | 1.00 | 2.25 | 1.41 |
| 68 | 2.17 | Lu 69% | 1.00 | 1.00 | 2.25 | 1.41 |
| 69 | 2.26 | Lu 91% | 1.01 | 1.01 | 2.26 | 1.43 |
| 70 | 2.26 | Lu 91% | 1.01 | 1.01 | 2.26 | 1.43 |
| 71 | 2.29 | Lu 69% | 1.09 | 1.09 | 2.01 | 1.40 |
| 72 | 2.29 | Lu 69% | 1.09 | 1.09 | 2.01 | 1.40 |
| 73 | 2.30 | Lu 93% | 1.09 | 1.09 | 2.01 | 1.40 |
| 74 | 2.36 | Lu 88% | 1.42 | 1.42 | 1.39 | 1.41 |
| 75 | 2.37 | Lu 75% | 0.89 | 0.89 | 2.25 | 1.34 |
| 76 | 2.37 | Lu 75% | 0.89 | 0.89 | 2.25 | 1.34 |
| 77 | 2.42 | Lu 62% | 0.63 | 0.63 | 2.02 | 1.09 |
| 78 | 2.42 | Lu 62% | 0.63 | 0.63 | 2.02 | 1.09 |
| 79 | 2.49 | Lu 95% | 1.16 | 1.16 | 1.44 | 1.25 |
| 80 | 2.54 | Lu 85% | 1.11 | 1.11 | 2.38 | 1.53 |
| 81 | 2.54 | Lu 85% | 1.11 | 1.11 | 2.38 | 1.53 |
| 82 | 2.57 | Lu 88% | 1.22 | 1.22 | 1.92 | 1.45 |
| 83 | 2.57 | Lu 86% | 1.22 | 1.22 | 1.92 | 1.45 |
| 84 | 2.57 | Lu 86% | 1.22 | 1.22 | 1.92 | 1.45 |
| 85 | 2.60 | Lu 86% | 1.19 | 1.19 | 1.44 | 1.28 |
| 86 | 2.64 | Lu 78% | 1.07 | 1.07 | 2.11 | 1.41 |
| 87 | 2.64 | Lu 78% | 1.07 | 1.07 | 2.11 | 1.41 |
| 88 | 2.71 | Lu 83% | 1.46 | 1.46 | 1.40 | 1.44 |
| 89 | 2.73 | Lu 84% | 1.39 | 1.39 | 1.54 | 1.44 |
| 90 | 2.74 | Lu 92% | 1.01 | 1.01 | 2.24 | 1.42 |
| 91 | 2.74 | Lu 92% | 1.01 | 1.01 | 2.24 | 1.42 |
| 92 | 2.76 | Lu 82% | 0.86 | 0.86 | 1.97 | 1.23 |
| 93 | 2.76 | Lu 82% | 0.86 | 0.86 | 1.97 | 1.23 |
| 94 | 2.83 | Lu 81% | 1.55 | 1.55 | 1.52 | 1.54 |
| 95 | 2.87 | Lu 93% | 1.31 | 1.31 | 1.57 | 1.40 |
| 96 | 2.90 | Lu 93% | 0.92 | 0.92 | 2.23 | 1.35 |
| 97 | 2.90 | Lu 93% | 0.92 | 0.92 | 2.23 | 1.35 |
| 98 | 2.91 | Lu 95% | 0.99 | 0.99 | 2.37 | 1.45 |
| 99 | 2.91 | Lu 95% | 0.99 | 0.99 | 2.37 | 1.45 |
| 100 | 2.95 | Lu 81% | 0.90 | 0.90 | 1.87 | 1.22 |
| 101 | 2.95 | Lu 81% | 0.90 | 0.90 | 1.87 | 1.22 |
| 102 | 2.96 | Lu 88% | 1.65 | 1.65 | 1.72 | 1.67 |
| 103 | 2.99 | Lu 81% | 0.92 | 0.92 | 1.83 | 1.23 |
| 104 | 2.99 | Lu 81% | 0.92 | 0.92 | 1.83 | 1.23 |
| 105 | 3.01 | Lu 97% | 1.52 | 1.52 | 1.74 | 1.59 |
| 106 | 3.02 | Lu 96% | 1.06 | 1.06 | 2.48 | 1.53 |
| 107 | 3.02 | Lu 96% | 1.06 | 1.06 | 2.48 | 1.53 |
| 108 | 3.03 | Lu 96% | 1.08 | 1.08 | 2.48 | 1.55 |
| 109 | 3.03 | Lu 96% | 1.08 | 1.08 | 2.48 | 1.55 |
| 110 | 3.08 | Lu 92% | 1.18 | 1.18 | 2.22 | 1.53 |
| 111 | 3.08 | Lu 96% | 1.18 | 1.18 | 2.22 | 1.53 |
| 112 | 3.08 | Lu 96% | 1.18 | 1.18 | 2.22 | 1.53 |
| 113 | 3.08 | Lu 98% | 1.09 | 1.09 | 2.43 | 1.54 |
| 114 | 3.08 | Lu 97% | 1.09 | 1.09 | 2.43 | 1.54 |
| 115 | 3.10 | Lu 71% | 1.15 | 1.15 | 1.62 | 1.31 |
| 116 | 3.10 | Lu 69% | 1.15 | 1.15 | 1.62 | 1.31 |
| 117 | 3.10 | Lu 91% | 1.15 | 1.15 | 1.62 | 1.31 |
| 118 | 3.18 | Nb 50% | 0.94 | 0.94 | 1.39 | 1.09 |
| 119 | 3.18 | Nb 49% | 0.94 | 0.94 | 1.39 | 1.09 |
| 120 | 3.18 | Lu 85% | 0.94 | 0.94 | 1.39 | 1.09 |
| 121 | 3.19 | Lu 92% | 1.46 | 1.46 | 2.00 | 1.64 |
| 122 | 3.23 | Lu 92% | 1.54 | 1.54 | 2.11 | 1.73 |
| 123 | 3.26 | Lu 95% | 1.53 | 1.53 | 2.16 | 1.74 |
| 124 | 3.32 | Lu 98% | 1.51 | 1.51 | 2.26 | 1.76 |
| 125 | 3.34 | Lu 93% | 1.57 | 1.57 | 2.32 | 1.82 |
| 126 | 3.34 | Lu 91% | 1.58 | 1.58 | 2.20 | 1.79 |
| 127 | 3.43 | Lu 83% | 1.65 | 1.65 | 2.15 | 1.82 |
| 128 | 3.44 | Lu 83% | 1.58 | 1.58 | 2.08 | 1.74 |
| 129 | 3.68 | Lu 64% | 0.41 | 0.41 | 1.73 | 0.85 |
| 130 | 4.01 | Nb 56% | 0.59 | 0.59 | 1.42 | 0.86 |
| 131 | 4.23 | Nb 51% | 0.52 | 0.52 | 1.42 | 0.82 |
| 132 | 4.55 | Nb 91% | −0.63 | −0.63 | 1.18 | −0.02 |
| 133 | 4.56 | Nb 91% | −0.63 | −0.63 | 1.18 | −0.02 |
| 134 | 4.88 | Nb 84% | 0.85 | 0.85 | 0.81 | 0.83 |
| 135 | 5.48 | Nb 100% | 0.22 | 0.22 | 1.14 | 0.52 |
| 136 | 5.53 | Nb 94% | 0.26 | 0.26 | 0.69 | 0.40 |
| 137 | 5.53 | Nb 94% | 0.26 | 0.26 | 0.69 | 0.40 |
| 138 | 5.54 | Nb 94% | 0.10 | 0.10 | 0.67 | 0.29 |
| 139 | 5.54 | Nb 94% | 0.10 | 0.10 | 0.67 | 0.29 |
| 140 | 5.72 | Nb 99% | 0.48 | 0.48 | 0.87 | 0.61 |
| 141 | 5.72 | Nb 99% | 0.48 | 0.48 | 0.87 | 0.61 |
| 142 | 6.04 | Nb 100% | −0.39 | −0.39 | 1.25 | 0.16 |
| 143 | 6.19 | Nb 100% | 0.79 | 0.79 | 0.23 | 0.60 |
| 144 | 6.29 | Nb 100% | 0.68 | 0.68 | 0.37 | 0.58 |

Over the whole mesh, with the branches numbered by frequency at each wave vector:

| Branch | Range (THz) | Mean γ | Its standard deviation | Heat capacity at 300 K (k) | Mostly |
| --- | --- | --- | --- | --- | --- |
| 1 | 0.17 to 1.96 | 0.96 | 0.23 | 0.996 | Lu 55% |
| 2 | 0.18 to 1.98 | 0.99 | 0.19 | 0.996 | Lu 54% |
| 3 | 0.19 to 2.02 | 0.92 | 0.19 | 0.996 | Lu 52% |
| 4 | 0.21 to 2.03 | 1.00 | 0.16 | 0.996 | Lu 52% |
| 5 | 0.23 to 2.05 | 0.93 | 0.34 | 0.995 | Lu 52% |
| 6 | 0.29 to 2.12 | 1.06 | 0.31 | 0.995 | Lu 52% |
| 7 | 0.30 to 2.13 | 1.02 | 0.28 | 0.994 | Lu 56% |
| 8 | 0.30 to 2.13 | 1.12 | 0.20 | 0.994 | Lu 55% |
| 9 | 0.37 to 2.22 | 1.08 | 0.44 | 0.994 | Lu 49% |
| 10 | 0.38 to 2.22 | 1.07 | 0.53 | 0.994 | Lu 48% |
| 11 | 0.39 to 2.25 | 1.03 | 0.23 | 0.994 | Lu 70% |
| 12 | 0.47 to 2.29 | 1.02 | 0.20 | 0.994 | Lu 72% |
| 13 | 0.47 to 2.33 | 1.02 | 0.29 | 0.994 | Lu 68% |
| 14 | 0.49 to 2.36 | 0.97 | 0.33 | 0.994 | Lu 79% |
| 15 | 0.55 to 2.38 | 0.94 | 0.23 | 0.994 | Lu 81% |
| 16 | 0.57 to 2.39 | 1.04 | 0.28 | 0.993 | Lu 75% |
| 17 | 0.59 to 2.39 | 0.96 | 0.24 | 0.993 | Lu 81% |
| 18 | 0.63 to 2.39 | 0.89 | 0.23 | 0.993 | Lu 86% |
| 19 | 0.66 to 2.40 | 0.91 | 0.24 | 0.993 | Lu 88% |
| 20 | 0.70 to 2.43 | 0.93 | 0.24 | 0.993 | Lu 87% |
| 21 | 0.74 to 2.44 | 0.93 | 0.23 | 0.993 | Lu 89% |
| 22 | 0.77 to 2.44 | 0.90 | 0.23 | 0.993 | Lu 90% |
| 23 | 0.82 to 2.45 | 0.97 | 0.22 | 0.993 | Lu 91% |
| 24 | 0.82 to 2.47 | 0.96 | 0.23 | 0.993 | Lu 89% |
| 25 | 0.87 to 2.50 | 0.94 | 0.22 | 0.993 | Lu 91% |
| 26 | 0.93 to 2.53 | 0.96 | 0.20 | 0.992 | Lu 91% |
| 27 | 0.94 to 2.55 | 0.97 | 0.20 | 0.992 | Lu 91% |
| 28 | 0.97 to 2.56 | 0.92 | 0.22 | 0.992 | Lu 90% |
| 29 | 1.02 to 2.62 | 0.95 | 0.15 | 0.992 | Lu 91% |
| 30 | 1.05 to 2.62 | 0.97 | 0.19 | 0.992 | Lu 92% |
| 31 | 1.07 to 2.64 | 0.97 | 0.22 | 0.992 | Lu 90% |
| 32 | 1.10 to 2.66 | 1.02 | 0.22 | 0.992 | Lu 90% |
| 33 | 1.16 to 2.69 | 1.01 | 0.19 | 0.992 | Lu 91% |
| 34 | 1.20 to 2.72 | 0.98 | 0.23 | 0.991 | Lu 89% |
| 35 | 1.21 to 2.76 | 1.00 | 0.25 | 0.991 | Lu 89% |
| 36 | 1.24 to 2.81 | 1.02 | 0.22 | 0.991 | Lu 91% |
| 37 | 1.28 to 2.82 | 1.02 | 0.22 | 0.991 | Lu 91% |
| 38 | 1.30 to 2.82 | 0.98 | 0.21 | 0.991 | Lu 90% |
| 39 | 1.34 to 2.86 | 1.00 | 0.24 | 0.991 | Lu 91% |
| 40 | 1.36 to 2.86 | 1.01 | 0.22 | 0.991 | Lu 90% |
| 41 | 1.42 to 2.87 | 0.99 | 0.20 | 0.990 | Lu 90% |
| 42 | 1.43 to 2.88 | 1.05 | 0.20 | 0.990 | Lu 91% |
| 43 | 1.45 to 2.89 | 1.03 | 0.23 | 0.990 | Lu 91% |
| 44 | 1.50 to 2.90 | 1.00 | 0.21 | 0.990 | Lu 91% |
| 45 | 1.53 to 2.91 | 1.03 | 0.22 | 0.990 | Lu 91% |
| 46 | 1.53 to 2.93 | 1.03 | 0.20 | 0.990 | Lu 91% |
| 47 | 1.59 to 2.94 | 0.99 | 0.18 | 0.990 | Lu 91% |
| 48 | 1.62 to 2.95 | 1.02 | 0.19 | 0.990 | Lu 90% |
| 49 | 1.66 to 2.95 | 1.07 | 0.20 | 0.989 | Lu 91% |
| 50 | 1.67 to 2.96 | 1.07 | 0.19 | 0.989 | Lu 91% |
| 51 | 1.70 to 2.99 | 1.07 | 0.20 | 0.989 | Lu 92% |
| 52 | 1.75 to 2.99 | 1.10 | 0.18 | 0.989 | Lu 92% |
| 53 | 1.76 to 2.99 | 1.12 | 0.18 | 0.989 | Lu 91% |
| 54 | 1.78 to 2.99 | 1.11 | 0.18 | 0.989 | Lu 90% |
| 55 | 1.83 to 2.99 | 1.08 | 0.21 | 0.989 | Lu 90% |
| 56 | 1.85 to 2.99 | 1.11 | 0.22 | 0.988 | Lu 91% |
| 57 | 1.86 to 2.99 | 1.09 | 0.24 | 0.988 | Lu 91% |
| 58 | 1.91 to 3.00 | 1.10 | 0.22 | 0.988 | Lu 89% |
| 59 | 1.93 to 3.00 | 1.16 | 0.18 | 0.988 | Lu 90% |
| 60 | 1.95 to 3.00 | 1.15 | 0.16 | 0.988 | Lu 90% |
| 61 | 1.99 to 3.00 | 1.16 | 0.18 | 0.988 | Lu 90% |
| 62 | 2.02 to 3.00 | 1.20 | 0.16 | 0.988 | Lu 89% |
| 63 | 2.05 to 3.00 | 1.19 | 0.18 | 0.987 | Lu 90% |
| 64 | 2.07 to 3.01 | 1.23 | 0.19 | 0.987 | Lu 91% |
| 65 | 2.07 to 3.01 | 1.23 | 0.16 | 0.987 | Lu 90% |
| 66 | 2.14 to 3.01 | 1.25 | 0.17 | 0.987 | Lu 91% |
| 67 | 2.17 to 3.01 | 1.24 | 0.20 | 0.987 | Lu 91% |
| 68 | 2.18 to 3.01 | 1.25 | 0.16 | 0.987 | Lu 90% |
| 69 | 2.23 to 3.02 | 1.24 | 0.23 | 0.986 | Lu 89% |
| 70 | 2.25 to 3.02 | 1.28 | 0.18 | 0.986 | Lu 91% |
| 71 | 2.26 to 3.03 | 1.32 | 0.15 | 0.986 | Lu 91% |
| 72 | 2.30 to 3.03 | 1.30 | 0.19 | 0.986 | Lu 90% |
| 73 | 2.31 to 3.03 | 1.31 | 0.18 | 0.986 | Lu 91% |
| 74 | 2.35 to 3.04 | 1.32 | 0.18 | 0.985 | Lu 90% |
| 75 | 2.37 to 3.04 | 1.34 | 0.16 | 0.985 | Lu 90% |
| 76 | 2.38 to 3.04 | 1.32 | 0.15 | 0.985 | Lu 90% |
| 77 | 2.41 to 3.05 | 1.30 | 0.15 | 0.985 | Lu 89% |
| 78 | 2.43 to 3.05 | 1.34 | 0.15 | 0.985 | Lu 89% |
| 79 | 2.48 to 3.05 | 1.37 | 0.14 | 0.984 | Lu 90% |
| 80 | 2.50 to 3.07 | 1.33 | 0.17 | 0.984 | Lu 89% |
| 81 | 2.53 to 3.08 | 1.36 | 0.18 | 0.984 | Lu 89% |
| 82 | 2.55 to 3.08 | 1.32 | 0.20 | 0.983 | Lu 86% |
| 83 | 2.57 to 3.10 | 1.31 | 0.17 | 0.983 | Lu 88% |
| 84 | 2.58 to 3.10 | 1.35 | 0.19 | 0.983 | Lu 88% |
| 85 | 2.61 to 3.12 | 1.38 | 0.19 | 0.983 | Lu 87% |
| 86 | 2.64 to 3.17 | 1.44 | 0.15 | 0.982 | Lu 90% |
| 87 | 2.65 to 3.17 | 1.43 | 0.15 | 0.982 | Lu 89% |
| 88 | 2.70 to 3.18 | 1.49 | 0.16 | 0.982 | Lu 90% |
| 89 | 2.71 to 3.19 | 1.44 | 0.17 | 0.982 | Lu 89% |
| 90 | 2.71 to 3.19 | 1.47 | 0.16 | 0.981 | Lu 90% |
| 91 | 2.73 to 3.20 | 1.51 | 0.11 | 0.981 | Lu 90% |
| 92 | 2.74 to 3.21 | 1.52 | 0.15 | 0.981 | Lu 91% |
| 93 | 2.75 to 3.21 | 1.47 | 0.18 | 0.981 | Lu 88% |
| 94 | 2.80 to 3.21 | 1.51 | 0.17 | 0.981 | Lu 89% |
| 95 | 2.80 to 3.21 | 1.50 | 0.13 | 0.980 | Lu 90% |
| 96 | 2.80 to 3.22 | 1.49 | 0.15 | 0.980 | Lu 88% |
| 97 | 2.82 to 3.22 | 1.53 | 0.13 | 0.980 | Lu 91% |
| 98 | 2.86 to 3.23 | 1.54 | 0.13 | 0.980 | Lu 91% |
| 99 | 2.87 to 3.23 | 1.54 | 0.18 | 0.980 | Lu 89% |
| 100 | 2.89 to 3.24 | 1.54 | 0.11 | 0.980 | Lu 91% |
| 101 | 2.90 to 3.24 | 1.56 | 0.13 | 0.980 | Lu 92% |
| 102 | 2.93 to 3.24 | 1.55 | 0.13 | 0.979 | Lu 91% |
| 103 | 2.95 to 3.26 | 1.59 | 0.12 | 0.979 | Lu 93% |
| 104 | 2.96 to 3.26 | 1.59 | 0.09 | 0.979 | Lu 92% |
| 105 | 2.97 to 3.29 | 1.57 | 0.13 | 0.979 | Lu 92% |
| 106 | 2.99 to 3.30 | 1.59 | 0.13 | 0.979 | Lu 92% |
| 107 | 3.00 to 3.32 | 1.55 | 0.19 | 0.979 | Lu 90% |
| 108 | 3.02 to 3.33 | 1.62 | 0.12 | 0.979 | Lu 94% |
| 109 | 3.02 to 3.33 | 1.60 | 0.14 | 0.978 | Lu 92% |
| 110 | 3.04 to 3.34 | 1.50 | 0.26 | 0.978 | Lu 86% |
| 111 | 3.06 to 3.34 | 1.46 | 0.27 | 0.978 | Lu 83% |
| 112 | 3.06 to 3.35 | 1.50 | 0.20 | 0.978 | Lu 85% |
| 113 | 3.08 to 3.40 | 1.50 | 0.25 | 0.978 | Lu 82% |
| 114 | 3.09 to 3.42 | 1.49 | 0.29 | 0.977 | Lu 78% |
| 115 | 3.10 to 3.47 | 1.50 | 0.23 | 0.977 | Lu 80% |
| 116 | 3.10 to 3.47 | 1.47 | 0.31 | 0.977 | Lu 78% |
| 117 | 3.12 to 3.50 | 1.55 | 0.23 | 0.977 | Lu 77% |
| 118 | 3.18 to 3.50 | 1.50 | 0.24 | 0.976 | Lu 75% |
| 119 | 3.18 to 3.54 | 1.37 | 0.29 | 0.976 | Lu 63% |
| 120 | 3.19 to 3.58 | 1.40 | 0.27 | 0.976 | Lu 66% |
| 121 | 3.21 to 3.63 | 1.41 | 0.29 | 0.975 | Lu 66% |
| 122 | 3.24 to 3.64 | 1.43 | 0.28 | 0.975 | Lu 68% |
| 123 | 3.26 to 3.68 | 1.32 | 0.35 | 0.975 | Lu 65% |
| 124 | 3.31 to 3.69 | 1.21 | 0.35 | 0.974 | Lu 58% |
| 125 | 3.33 to 3.82 | 1.08 | 0.33 | 0.974 | Lu 49% |
| 126 | 3.35 to 3.83 | 1.08 | 0.29 | 0.973 | Lu 49% |
| 127 | 3.37 to 3.92 | 1.04 | 0.40 | 0.972 | Nb 53% |
| 128 | 3.43 to 4.06 | 0.97 | 0.31 | 0.971 | Nb 54% |
| 129 | 3.69 to 4.16 | 0.85 | 0.18 | 0.969 | Nb 60% |
| 130 | 3.79 to 4.19 | 0.86 | 0.24 | 0.967 | Nb 67% |
| 131 | 3.83 to 4.35 | 0.76 | 0.20 | 0.965 | Nb 73% |
| 132 | 3.93 to 4.55 | 0.66 | 0.34 | 0.964 | Nb 78% |
| 133 | 3.96 to 4.81 | 0.34 | 0.30 | 0.960 | Nb 87% |
| 134 | 4.23 to 4.89 | 0.43 | 0.22 | 0.958 | Nb 92% |
| 135 | 4.25 to 5.47 | 0.31 | 0.19 | 0.955 | Nb 93% |
| 136 | 4.30 to 5.51 | 0.40 | 0.18 | 0.953 | Nb 92% |
| 137 | 4.60 to 5.53 | 0.48 | 0.18 | 0.951 | Nb 96% |
| 138 | 4.75 to 5.55 | 0.57 | 0.13 | 0.946 | Nb 98% |
| 139 | 4.95 to 5.66 | 0.52 | 0.09 | 0.940 | Nb 97% |
| 140 | 4.98 to 5.70 | 0.48 | 0.10 | 0.938 | Nb 97% |
| 141 | 5.13 to 5.72 | 0.50 | 0.12 | 0.937 | Nb 98% |
| 142 | 5.16 to 6.03 | 0.53 | 0.12 | 0.934 | Nb 99% |
| 143 | 5.22 to 6.18 | 0.64 | 0.04 | 0.932 | Nb 99% |
| 144 | 5.24 to 6.28 | 0.65 | 0.03 | 0.931 | Nb 98% |

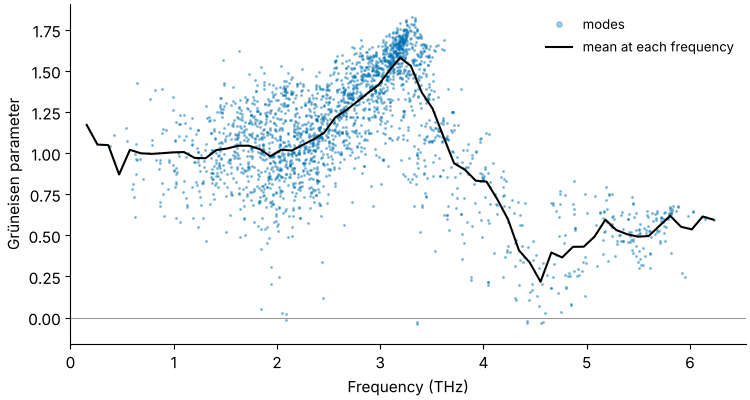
The volume Grüneisen parameters of 2,500 modes of S87 picked at random from the mesh, of which 2 lie outside the plot. A positive one softens as the crystal swells. Modes with a negative one hold 0.4% of the heat capacity at 300 K.

#### Expansion to first order

Warming at a fixed cell builds up a thermal pressure, positive in compression, whose slope with temperature is Σ c·γᵢ/V over the modes, where c is a mode's heat capacity. Letting the cell yield turns that into α = S·Σ c·γ/V. At 300 K, Cv = 2.9459 k per atom and V = 26.485 Å³ per atom, so Cv/V = 1.5357 MPa/K.

| Direction | γ, weighted by heat capacity | Thermal pressure's slope (MPa/K) | α (10⁻⁶/K) |
| --- | --- | --- | --- |
| xx | 1.117 | 1.715 | 8.90 |
| yy | 1.117 | 1.715 | 8.90 |
| zz | 1.194 | 1.834 | 13.19 |
| yz | 0.000 | 0.000 | 0.00 |
| xz | 0.000 | 0.000 | 0.00 |
| xy | 0.000 | 0.000 | 0.00 |

The first three add up to a volume coefficient of 31.0×10⁻⁶/K, and the shears are engineering strains. The tensor's principal values are 8.9, 8.9, 13.2×10⁻⁶/K. Zero-point motion alone swells the static cell by 0.20% in volume. The heat capacity at constant pressure adds T·V·α·C·α, which is 0.0315 k per atom at 300 K.

| T (K) | γ = αBV/Cv | α along a (10⁻⁶/K) | along b | along c | α volume | Volume over the static one (%) | Cp (J/(K mol of atoms)) |
| --- | --- | --- | --- | --- | --- | --- | --- |
| 30 | 1.119 | 3.25 | 3.25 | 2.91 | 9.41 | 0.213 | 7.612 |
| 40 | 1.143 | 4.79 | 4.79 | 5.10 | 14.67 | 0.225 | 11.613 |
| 50 | 1.152 | 5.89 | 5.89 | 6.90 | 18.68 | 0.242 | 14.678 |
| 75 | 1.155 | 7.39 | 7.39 | 9.73 | 24.51 | 0.297 | 19.238 |
| 100 | 1.152 | 8.04 | 8.04 | 11.14 | 27.23 | 0.362 | 21.449 |
| 125 | 1.150 | 8.38 | 8.38 | 11.91 | 28.66 | 0.432 | 22.642 |
| 150 | 1.148 | 8.57 | 8.57 | 12.36 | 29.49 | 0.505 | 23.352 |
| 200 | 1.146 | 8.76 | 8.76 | 12.83 | 30.35 | 0.654 | 24.121 |
| 250 | 1.145 | 8.85 | 8.85 | 13.06 | 30.76 | 0.807 | 24.516 |
| 300 | 1.144 | 8.90 | 8.90 | 13.19 | 30.99 | 0.962 | 24.756 |
| 350 | 1.144 | 8.93 | 8.93 | 13.27 | 31.13 | 1.117 | 24.920 |
| 400 | 1.144 | 8.95 | 8.95 | 13.32 | 31.22 | 1.273 | 25.043 |
| 450 | 1.144 | 8.97 | 8.97 | 13.35 | 31.29 | 1.429 | 25.142 |
| 500 | 1.144 | 8.98 | 8.98 | 13.38 | 31.33 | 1.586 | 25.226 |
| 600 | 1.143 | 8.99 | 8.99 | 13.41 | 31.39 | 1.899 | 25.367 |
| 700 | 1.143 | 9.00 | 9.00 | 13.43 | 31.43 | 2.214 | 25.488 |
| 800 | 1.143 | 9.00 | 9.00 | 13.44 | 31.45 | 2.528 | 25.598 |
| 900 | 1.143 | 9.01 | 9.01 | 13.45 | 31.46 | 2.843 | 25.703 |
| 1000 | 1.143 | 9.01 | 9.01 | 13.46 | 31.48 | 3.157 | 25.803 |

Under 30 K the mesh is too coarse for the few modes that count.

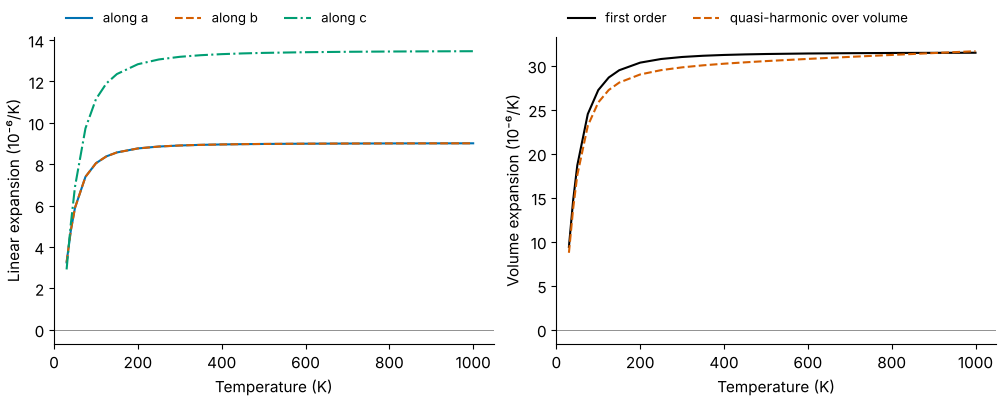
The coefficients of thermal expansion of S87, along the conventional cell's axes to first order (left) and of its volume (right). The quasi-harmonic curve ends where its least free energy leaves the volumes in the fit, or at 1,000 K.

#### The quasi-harmonic approximation over volume

At each of these volumes the cell's shape and the atoms were relaxed in the static potential, and the phonons were calculated again. Energies are in meV per atom, the static one being measured from the static minimum.

| Change (%) | Volume (Å³/atom) | Static energy | Static pressure (GPa) | Lowest mode (THz) | Mean (THz) | Phonons' free energy at 0 K | 300 K | 600 K | 900 K | In the fit |
| --- | --- | --- | --- | --- | --- | --- | --- | --- | --- | --- |
| −3.5 | 25.558 | 6.06 | 2.148 | 0.17 | 2.851 | 17.68 | −65.53 | −239.71 | −454.22 | yes |
| −2.0 | 25.955 | 1.94 | 1.188 | 0.17 | 2.809 | 17.42 | −66.68 | −241.98 | −457.61 | yes |
| −1.0 | 26.220 | 0.48 | 0.581 | 0.17 | 2.780 | 17.25 | −67.47 | −243.53 | −459.94 | yes |
| 0.0 | 26.485 | 0.00 | 0.000 | 0.17 | 2.751 | 17.07 | −68.29 | −245.16 | −462.38 | yes |
| 1.0 | 26.749 | 0.46 | −0.552 | 0.17 | 2.718 | 16.86 | −69.28 | −247.11 | −465.29 | yes |
| 2.0 | 27.014 | 1.81 | −1.073 | 0.17 | 2.688 | 16.68 | −70.19 | −248.90 | −467.98 | yes |
| 3.5 | 27.412 | 5.39 | −1.809 | 0.16 | 2.647 | 16.42 | −71.39 | −251.28 | −471.54 | yes |
| 5.0 | 27.809 | 10.74 | −2.499 | 0.16 | 2.608 | 16.18 | −72.57 | −253.62 | −475.03 | yes |
| 7.0 | 28.339 | 20.43 | −3.352 | 0.16 | 2.557 | 15.86 | −74.15 | −256.75 | −479.72 | yes |
| 9.5 | 29.001 | 36.33 | −4.324 | 0.16 | 2.496 | 15.48 | −76.09 | −260.59 | −485.47 | yes |

The static energy is fitted by a third-order Birch–Murnaghan curve, which gives the calculated pressures within 0.02 GPa, and the phonons' free energy by a parabola, which misses it at 300 K by at most 0.126 meV per atom. Their sum F is least at the equilibrium volume. There B = V·∂²F/∂V², α = (∂s/∂V)/B with s the entropy, and Cp = Cv + T·V·B·α².

| T (K) | Volume (Å³/atom) | B (GPa) | α volume (10⁻⁶/K) | The same to first order | Cp (J/(K mol of atoms)) |
| --- | --- | --- | --- | --- | --- |
| 0 | 26.5380 | 56.1 | 0.0 | 0.0 | 0.000 |
| 50 | 26.5475 | 56.0 | 17.6 | 18.7 | 14.728 |
| 75 | 26.5613 | 55.9 | 23.2 | 24.5 | 19.271 |
| 100 | 26.5776 | 55.8 | 25.8 | 27.2 | 21.470 |
| 125 | 26.5948 | 55.6 | 27.2 | 28.7 | 22.655 |
| 150 | 26.6138 | 55.5 | 28.1 | 29.5 | 23.358 |
| 200 | 26.6516 | 55.3 | 29.0 | 30.4 | 24.117 |
| 250 | 26.6904 | 55.0 | 29.5 | 30.8 | 24.504 |
| 300 | 26.7300 | 54.8 | 29.8 | 31.0 | 24.738 |
| 350 | 26.7704 | 54.6 | 30.0 | 31.1 | 24.897 |
| 400 | 26.8109 | 54.3 | 30.2 | 31.2 | 25.016 |
| 450 | 26.8513 | 54.1 | 30.4 | 31.3 | 25.111 |
| 500 | 26.8927 | 53.8 | 30.5 | 31.3 | 25.191 |
| 600 | 26.9744 | 53.4 | 30.8 | 31.4 | 25.327 |
| 700 | 27.0579 | 52.9 | 31.0 | 31.4 | 25.443 |
| 800 | 27.1423 | 52.4 | 31.2 | 31.4 | 25.551 |
| 900 | 27.2275 | 52.0 | 31.4 | 31.5 | 25.653 |
| 1000 | 27.3136 | 51.5 | 31.6 | 31.5 | 25.753 |

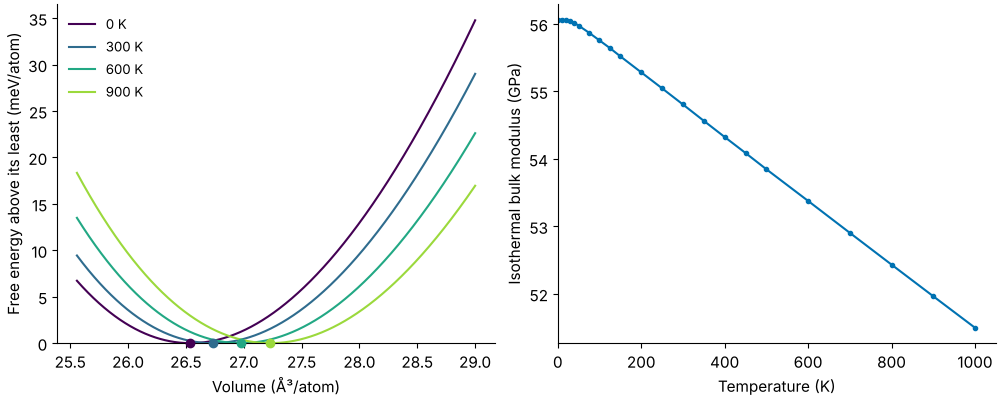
The fitted quasi-harmonic free energy of S87 against volume, each curve measured from its own lowest value, with a dot on each minimum that lies inside the range (left). The bulk modulus is the curvature at the minimum (right).

#### Error bars

The first-order calculation was repeated with a supercell of 1728 atoms, a mesh of 16×16×2 and strains of ±1.0%. Its lowest mode is 0.22 THz. At 300 K the two runs give the following.

| Run | α along a (10⁻⁶/K) | along b | along c | α volume | γ = αBV/Cv | Static B (GPa) | Cp (J/(K mol of atoms)) | Entropy (J/(K mol of atoms)) |
| --- | --- | --- | --- | --- | --- | --- | --- | --- |
| Main | 8.90 | 8.90 | 13.19 | 30.99 | 1.14 | 56.71 | 24.76 | 47.36 |
| Repeated | 8.00 | 8.00 | 14.52 | 30.52 | 1.12 | 56.58 | 24.75 | 47.36 |

The fit over volume was repeated without an outer volume.

| Fit | B (GPa) | α volume (10⁻⁶/K) |
| --- | --- | --- |
| All volumes | 54.81 | 29.81 |
| Without the smallest | 55.01 | 30.51 |
| Without the largest | 54.64 | 29.90 |

| Value | Source | Arithmetic | Change |
| --- | --- | --- | --- |
| Volume expansion, first order (10⁻⁶/K) | supercell, mesh and strain | 30.52 − 30.99 | −0.47 |
| Volume expansion, first order (10⁻⁶/K) | the two theories | 29.81 − 30.99 | −1.18 |
| Volume expansion, quasi-harmonic over volume (10⁻⁶/K) | the two theories | 30.99 − 29.81 | 1.18 |
| Volume expansion, quasi-harmonic over volume (10⁻⁶/K) | the fit's range | 30.51 − 29.81 | 0.70 |
| Grüneisen parameter, αBV/Cv | supercell, mesh and strain | 1.12 − 1.14 | −0.02 |
| Grüneisen parameter, αBV/Cv | the two theories | −1.18 × 0.0369, which is BV/Cv in 10⁶ K | −0.04 |
| Cp (J/(K mol of atoms)) | supercell, mesh and strain | 24.75 − 24.76 | −0.01 |
| Cp (J/(K mol of atoms)) | the expansion's bar | 2 × 1.27/30.99 × 0.26, which is Cp − Cv | 0.02 |
| Vibrational entropy (J/(K mol of atoms)) | supercell, mesh and strain | 47.36 − 47.36 | 0.00 |
| Static bulk modulus (GPa) | supercell, mesh and strain | 56.58 − 56.71 | −0.13 |
| Bulk modulus, quasi-harmonic over volume (GPa) | the fit's range | 55.01 − 54.81 | 0.20 |

A value's bar is the root of the sum of the squares of its changes, and at least one in the last place that is printed.

### The polymorph's values

| At 300 K | Value | Error bar | The bar covers |
| --- | --- | --- | --- |
| Volume expansion, first order (10⁻⁶/K) | 31.0 | ±1.3 | supercell, mesh and strain; the two theories |
| Volume expansion, quasi-harmonic over volume (10⁻⁶/K) | 29.8 | ±1.4 | the two theories; the fit's range |
| Grüneisen parameter, αBV/Cv | 1.14 | ±0.04 | supercell, mesh and strain; the two theories |
| Cp (J/(K mol of atoms)) | 24.76 | ±0.02 | supercell, mesh and strain; the expansion's bar |
| Vibrational entropy (J/(K mol of atoms)) | 47.36 | ±0.01 | supercell, mesh and strain |
| Static bulk modulus (GPa) | 56.7 | ±0.1 | supercell, mesh and strain |
| Bulk modulus, quasi-harmonic over volume (GPa) | 54.8 | ±0.2 | the fit's range |
| Cp (J/(g K)) | 0.151 | ±0.001 | supercell, mesh and strain; the expansion's bar |
| Debye temperature of the hot limit, from the mean square frequency (K) | 182 | not calculated | nothing |

The linear expansion of S87 at 300 K, to first order and in 10⁻⁶/K, is:

| Run | Along a | Along b | Along c | Least principal value | Middle | Greatest |
| --- | --- | --- | --- | --- | --- | --- |
| Main | 8.9 | 8.9 | 13.2 | 8.9 | 8.9 | 13.2 |
| Repeated with other settings | 8.0 | 8.0 | 14.5 | 8.0 | 8.0 | 14.5 |

No bar covers anharmonicity beyond the quasi-harmonic level or the functional's error. Values above room temperature assume that the phase survives. The electrons' heat capacity is left out.

## Thermal conductivity of the lattice of polymorph S87

The phonons here are calculated in the learned interatomic potential that was used for the structure search.

Phonons carry heat in two ways. Each mode travels as a particle until it is scattered, which gives κ = Σ c·v·v·τ/V from its heat capacity c, group velocity v and lifetime τ. Where branches lie closer together than their widths, heat also passes between them like a wave. That second part, the coherence, comes from the terms of the Green–Kubo formula that join two different branches at one wave vector, each weighted by a Lorentzian of their difference in frequency with the sum of their widths. It is negligible in simple crystals, but its share grows with temperature, and it can dominate in large or soft cells. Both need the modes' widths, and so the cubic part of the energy.

### Polymorph S87

The structure (48 atoms in the primitive cell) is at rest in the potential, and its harmonic constants come from a supercell of 3408 atoms.

#### How anharmonic it is

Six supercells were drawn at each temperature from the harmonic phonons' own distribution of displacements, with zero-point motion and without modes under 0.3 THz. The measure is the rms of the force that the harmonic constants miss, over the rms of the whole force. The test's supercell is smaller than the phonons', and has harmonic constants of its own. Perturbation theory is taken here to be rough where that passes 0.4.

| T (K) | All atoms | Nb | Lu | Tl |
| --- | --- | --- | --- | --- |
| 100 | 0.127 | 0.158 | 0.113 | 0.114 |
| 300 | 0.200 | 0.241 | 0.185 | 0.198 |
| 600 | 0.288 | 0.338 | 0.262 | 0.318 |

#### Third-order force constants

Each atom of the primitive cell was moved by ±0.03 Å along each axis, together with each atom within 6.47 Å of it, in a supercell of 624 atoms. That took 81,648 supercells. From the force F on a third atom, Φ = −[F(+,+) − F(+,−) − F(−,+) + F(−,−)]/(4h²), where h is the step. The constants were kept for the 66,600 ordered sets of three atoms, the first in the primitive cell, that all lie within that range of one another. They should not depend on the order of the three, and averaging over the orders changed them by 2.79%. They should also sum to zero over any one atom, since moving the whole crystal costs nothing. The cut-off breaks that rule slightly, and restoring it changed them by 2.45%.

#### Widths

A mode decays into two others, or merges with one, at a rate given by the golden rule, and its width is that rate over 2π. The sum runs over a mesh of 147 wave vectors, of which 20 are distinct, with tetrahedra for the conservation of energy. Natural isotopes add a width that doesn't depend on temperature. Widths here are full widths in THz, and a lifetime is τ = 1/(2π × width). These are the optical modes at Γ. The rule fails for a mode that is wider than its frequency, and overstates the isotopes' width in a flat branch. Modes within 0.005 THz, as those are that symmetry makes equal, share their mean width.

| Mode | THz | Width at 100 K | 300 K | 600 K | From isotopes | Lifetime at 300 K (ps) |
| --- | --- | --- | --- | --- | --- | --- |
| 4 | 0.19 | 0.0004 | 0.0014 | 0.0028 | 0.0000 | 115 |
| 5 | 0.19 | 0.0004 | 0.0014 | 0.0028 | 0.0000 | 115 |
| 6 | 0.20 | 0.0005 | 0.0016 | 0.0032 | 0.0000 | 101 |
| 7 | 0.20 | 0.0005 | 0.0016 | 0.0032 | 0.0000 | 101 |
| 8 | 0.25 | 0.0002 | 0.0007 | 0.0014 | 0.0000 | 222 |
| 9 | 0.27 | 0.0002 | 0.0007 | 0.0014 | 0.0000 | 231 |
| 10 | 0.36 | 0.0013 | 0.0045 | 0.0092 | 0.0000 | 35.1 |
| 11 | 0.36 | 0.0013 | 0.0045 | 0.0092 | 0.0000 | 35.1 |
| 12 | 0.40 | 0.0016 | 0.0053 | 0.0108 | 0.0000 | 29.8 |
| 13 | 0.40 | 0.0016 | 0.0053 | 0.0108 | 0.0000 | 29.8 |
| 14 | 0.52 | 0.0005 | 0.0017 | 0.0035 | 0.0000 | 92.4 |
| 15 | 0.53 | 0.0006 | 0.0020 | 0.0041 | 0.0000 | 78.7 |
| 16 | 0.55 | 0.0026 | 0.0088 | 0.0178 | 0.0000 | 18.1 |
| 17 | 0.55 | 0.0026 | 0.0088 | 0.0178 | 0.0000 | 18.1 |
| 18 | 0.58 | 0.0025 | 0.0085 | 0.0172 | 0.0000 | 18.7 |
| 19 | 0.58 | 0.0025 | 0.0085 | 0.0172 | 0.0000 | 18.7 |
| 20 | 0.75 | 0.0030 | 0.0099 | 0.0201 | 0.0000 | 16.0 |
| 21 | 0.75 | 0.0030 | 0.0099 | 0.0201 | 0.0000 | 16.0 |
| 22 | 0.75 | 0.0030 | 0.0099 | 0.0201 | 0.0000 | 16.0 |
| 23 | 0.78 | 0.0043 | 0.0144 | 0.0291 | 0.0000 | 11.1 |
| 24 | 0.78 | 0.0043 | 0.0144 | 0.0291 | 0.0000 | 11.1 |
| 25 | 0.82 | 0.0012 | 0.0039 | 0.0079 | 0.0000 | 40.8 |
| 26 | 0.94 | 0.0058 | 0.0204 | 0.0416 | 0.0000 | 7.79 |
| 27 | 0.94 | 0.0058 | 0.0204 | 0.0416 | 0.0000 | 7.79 |
| 28 | 0.98 | 0.0058 | 0.0197 | 0.0399 | 0.0000 | 8.07 |
| 29 | 0.98 | 0.0058 | 0.0197 | 0.0399 | 0.0000 | 8.07 |
| 30 | 0.99 | 0.0018 | 0.0059 | 0.0120 | 0.0000 | 26.9 |
| 31 | 1.10 | 0.0071 | 0.0243 | 0.0493 | 0.0000 | 6.54 |
| 32 | 1.10 | 0.0071 | 0.0243 | 0.0493 | 0.0000 | 6.54 |
| 33 | 1.11 | 0.0021 | 0.0071 | 0.0143 | 0.0000 | 22.5 |
| 34 | 1.17 | 0.0078 | 0.0268 | 0.0544 | 0.0000 | 5.93 |
| 35 | 1.17 | 0.0078 | 0.0268 | 0.0544 | 0.0000 | 5.93 |
| 36 | 1.28 | 0.0023 | 0.0077 | 0.0156 | 0.0000 | 20.7 |
| 37 | 1.30 | 0.0084 | 0.0289 | 0.0586 | 0.0000 | 5.51 |
| 38 | 1.30 | 0.0084 | 0.0289 | 0.0586 | 0.0000 | 5.51 |
| 39 | 1.33 | 0.0058 | 0.0193 | 0.0389 | 0.0000 | 8.26 |
| 40 | 1.33 | 0.0058 | 0.0193 | 0.0389 | 0.0000 | 8.26 |
| 41 | 1.33 | 0.0058 | 0.0193 | 0.0389 | 0.0000 | 8.26 |
| 42 | 1.47 | 0.0083 | 0.0273 | 0.0551 | 0.0000 | 5.83 |
| 43 | 1.47 | 0.0083 | 0.0273 | 0.0551 | 0.0000 | 5.83 |
| 44 | 1.50 | 0.0023 | 0.0075 | 0.0152 | 0.0000 | 21.2 |
| 45 | 1.50 | 0.0076 | 0.0255 | 0.0516 | 0.0000 | 6.24 |
| 46 | 1.50 | 0.0076 | 0.0255 | 0.0516 | 0.0000 | 6.24 |
| 47 | 1.60 | 0.0021 | 0.0068 | 0.0138 | 0.0000 | 23.2 |
| 48 | 1.63 | 0.0075 | 0.0247 | 0.0499 | 0.0000 | 6.44 |
| 49 | 1.63 | 0.0075 | 0.0247 | 0.0499 | 0.0000 | 6.44 |
| 50 | 1.68 | 0.0068 | 0.0225 | 0.0453 | 0.0000 | 7.09 |
| 51 | 1.68 | 0.0068 | 0.0225 | 0.0453 | 0.0000 | 7.09 |
| 52 | 1.76 | 0.0026 | 0.0084 | 0.0170 | 0.0000 | 18.9 |
| 53 | 1.79 | 0.0053 | 0.0175 | 0.0354 | 0.0000 | 9.07 |
| 54 | 1.79 | 0.0053 | 0.0175 | 0.0354 | 0.0000 | 9.07 |
| 55 | 1.79 | 0.0053 | 0.0175 | 0.0354 | 0.0000 | 9.07 |
| 56 | 1.83 | 0.0071 | 0.0237 | 0.0479 | 0.0000 | 6.71 |
| 57 | 1.83 | 0.0071 | 0.0237 | 0.0479 | 0.0000 | 6.71 |
| 58 | 1.93 | 0.0067 | 0.0222 | 0.0447 | 0.0000 | 7.18 |
| 59 | 1.93 | 0.0067 | 0.0222 | 0.0447 | 0.0000 | 7.18 |
| 60 | 1.94 | 0.0025 | 0.0081 | 0.0162 | 0.0000 | 19.7 |
| 61 | 2.00 | 0.0069 | 0.0226 | 0.0456 | 0.0000 | 7.04 |
| 62 | 2.00 | 0.0069 | 0.0226 | 0.0456 | 0.0000 | 7.04 |
| 63 | 2.01 | 0.0022 | 0.0069 | 0.0139 | 0.0001 | 22.9 |
| 64 | 2.07 | 0.0058 | 0.0189 | 0.0381 | 0.0000 | 8.42 |
| 65 | 2.07 | 0.0058 | 0.0189 | 0.0381 | 0.0000 | 8.42 |
| 66 | 2.13 | 0.0020 | 0.0064 | 0.0129 | 0.0000 | 24.8 |
| 67 | 2.17 | 0.0054 | 0.0176 | 0.0355 | 0.0000 | 9.03 |
| 68 | 2.17 | 0.0054 | 0.0176 | 0.0355 | 0.0000 | 9.03 |
| 69 | 2.26 | 0.0046 | 0.0148 | 0.0297 | 0.0000 | 10.8 |
| 70 | 2.26 | 0.0046 | 0.0148 | 0.0297 | 0.0000 | 10.8 |
| 71 | 2.29 | 0.0037 | 0.0117 | 0.0237 | 0.0000 | 13.5 |
| 72 | 2.29 | 0.0037 | 0.0117 | 0.0237 | 0.0000 | 13.5 |
| 73 | 2.29 | 0.0037 | 0.0117 | 0.0237 | 0.0000 | 13.5 |
| 74 | 2.36 | 0.0023 | 0.0071 | 0.0142 | 0.0000 | 22.5 |
| 75 | 2.37 | 0.0044 | 0.0145 | 0.0292 | 0.0000 | 11.0 |
| 76 | 2.37 | 0.0044 | 0.0145 | 0.0292 | 0.0000 | 11.0 |
| 77 | 2.42 | 0.0060 | 0.0202 | 0.0410 | 0.0000 | 7.85 |
| 78 | 2.42 | 0.0060 | 0.0202 | 0.0410 | 0.0000 | 7.85 |
| 79 | 2.49 | 0.0033 | 0.0102 | 0.0204 | 0.0000 | 15.6 |
| 80 | 2.54 | 0.0034 | 0.0103 | 0.0207 | 0.0000 | 15.4 |
| 81 | 2.54 | 0.0034 | 0.0103 | 0.0207 | 0.0000 | 15.4 |
| 82 | 2.57 | 0.0033 | 0.0101 | 0.0202 | 0.0000 | 15.8 |
| 83 | 2.57 | 0.0033 | 0.0101 | 0.0202 | 0.0000 | 15.8 |
| 84 | 2.57 | 0.0033 | 0.0101 | 0.0202 | 0.0000 | 15.8 |
| 85 | 2.60 | 0.0041 | 0.0128 | 0.0257 | 0.0000 | 12.4 |
| 86 | 2.64 | 0.0035 | 0.0111 | 0.0223 | 0.0000 | 14.4 |
| 87 | 2.64 | 0.0035 | 0.0111 | 0.0223 | 0.0000 | 14.4 |
| 88 | 2.71 | 0.0042 | 0.0124 | 0.0247 | 0.0000 | 12.8 |
| 89 | 2.73 | 0.0047 | 0.0141 | 0.0283 | 0.0000 | 11.3 |
| 90 | 2.74 | 0.0033 | 0.0103 | 0.0206 | 0.0000 | 15.5 |
| 91 | 2.74 | 0.0033 | 0.0103 | 0.0206 | 0.0000 | 15.5 |
| 92 | 2.76 | 0.0044 | 0.0145 | 0.0292 | 0.0000 | 11.0 |
| 93 | 2.76 | 0.0044 | 0.0145 | 0.0292 | 0.0000 | 11.0 |
| 94 | 2.83 | 0.0060 | 0.0178 | 0.0354 | 0.0000 | 8.96 |
| 95 | 2.87 | 0.0067 | 0.0205 | 0.0410 | 0.0000 | 7.77 |
| 96 | 2.90 | 0.0038 | 0.0120 | 0.0241 | 0.0000 | 13.3 |
| 97 | 2.90 | 0.0038 | 0.0120 | 0.0241 | 0.0000 | 13.3 |
| 98 | 2.91 | 0.0032 | 0.0098 | 0.0196 | 0.0000 | 16.3 |
| 99 | 2.91 | 0.0032 | 0.0098 | 0.0196 | 0.0000 | 16.3 |
| 100 | 2.95 | 0.0054 | 0.0175 | 0.0353 | 0.0000 | 9.08 |
| 101 | 2.95 | 0.0054 | 0.0175 | 0.0353 | 0.0000 | 9.08 |
| 102 | 2.96 | 0.0084 | 0.0246 | 0.0492 | 0.0000 | 6.46 |
| 103 | 2.99 | 0.0066 | 0.0222 | 0.0449 | 0.0000 | 7.17 |
| 104 | 2.99 | 0.0066 | 0.0222 | 0.0449 | 0.0000 | 7.17 |
| 105 | 3.01 | 0.0071 | 0.0210 | 0.0419 | 0.0000 | 7.59 |
| 106 | 3.02 | 0.0031 | 0.0093 | 0.0186 | 0.0000 | 17.1 |
| 107 | 3.02 | 0.0031 | 0.0093 | 0.0186 | 0.0000 | 17.1 |
| 108 | 3.03 | 0.0028 | 0.0083 | 0.0166 | 0.0000 | 19.1 |
| 109 | 3.03 | 0.0028 | 0.0083 | 0.0166 | 0.0000 | 19.1 |
| 110 | 3.08 | 0.0046 | 0.0137 | 0.0275 | 0.0000 | 11.6 |
| 111 | 3.08 | 0.0046 | 0.0137 | 0.0275 | 0.0000 | 11.6 |
| 112 | 3.08 | 0.0046 | 0.0137 | 0.0275 | 0.0000 | 11.6 |
| 113 | 3.08 | 0.0019 | 0.0057 | 0.0114 | 0.0000 | 27.9 |
| 114 | 3.08 | 0.0019 | 0.0057 | 0.0114 | 0.0000 | 27.9 |
| 115 | 3.10 | 0.0083 | 0.0265 | 0.0533 | 0.0000 | 6.01 |
| 116 | 3.10 | 0.0083 | 0.0265 | 0.0533 | 0.0000 | 6.01 |
| 117 | 3.10 | 0.0083 | 0.0265 | 0.0533 | 0.0000 | 6.01 |
| 118 | 3.18 | 0.0083 | 0.0263 | 0.0529 | 0.0000 | 6.05 |
| 119 | 3.18 | 0.0083 | 0.0263 | 0.0529 | 0.0000 | 6.05 |
| 120 | 3.18 | 0.0083 | 0.0263 | 0.0529 | 0.0000 | 6.05 |
| 121 | 3.19 | 0.0086 | 0.0254 | 0.0506 | 0.0000 | 6.27 |
| 122 | 3.23 | 0.0097 | 0.0283 | 0.0564 | 0.0000 | 5.62 |
| 123 | 3.26 | 0.0105 | 0.0309 | 0.0618 | 0.0000 | 5.14 |
| 124 | 3.32 | 0.0098 | 0.0284 | 0.0567 | 0.0000 | 5.60 |
| 125 | 3.34 | 0.0095 | 0.0272 | 0.0542 | 0.0000 | 5.85 |
| 126 | 3.34 | 0.0118 | 0.0340 | 0.0678 | 0.0000 | 4.67 |
| 127 | 3.43 | 0.0186 | 0.0532 | 0.1059 | 0.0000 | 2.99 |
| 128 | 3.44 | 0.0155 | 0.0446 | 0.0888 | 0.0000 | 3.56 |
| 129 | 3.68 | 0.0264 | 0.0761 | 0.1517 | 0.0000 | 2.09 |
| 130 | 4.01 | 0.0248 | 0.0716 | 0.1427 | 0.0000 | 2.22 |
| 131 | 4.23 | 0.0263 | 0.0754 | 0.1502 | 0.0000 | 2.11 |
| 132 | 4.56 | 0.0226 | 0.0657 | 0.1310 | 0.0000 | 2.42 |
| 133 | 4.56 | 0.0226 | 0.0657 | 0.1310 | 0.0000 | 2.42 |
| 134 | 4.88 | 0.0476 | 0.1319 | 0.2618 | 0.0000 | 1.21 |
| 135 | 5.48 | 0.1706 | 0.4599 | 0.9098 | 0.0000 | 0.346 |
| 136 | 5.53 | 0.0267 | 0.0732 | 0.1452 | 0.0000 | 2.17 |
| 137 | 5.53 | 0.0267 | 0.0732 | 0.1452 | 0.0000 | 2.17 |
| 138 | 5.54 | 0.0343 | 0.0935 | 0.1851 | 0.0000 | 1.70 |
| 139 | 5.54 | 0.0343 | 0.0935 | 0.1851 | 0.0000 | 1.70 |
| 140 | 5.72 | 0.0327 | 0.0882 | 0.1744 | 0.0000 | 1.81 |
| 141 | 5.72 | 0.0327 | 0.0882 | 0.1744 | 0.0000 | 1.81 |
| 142 | 6.04 | 0.1661 | 0.4436 | 0.8764 | 0.0000 | 0.359 |
| 143 | 6.19 | 0.0999 | 0.2669 | 0.5274 | 0.0000 | 0.596 |
| 144 | 6.29 | 0.0831 | 0.2212 | 0.4367 | 0.0000 | 0.720 |

Over the whole mesh at 300 K, with the branches numbered by frequency and the means weighted by heat capacity:

| Branch | Mean THz | Heat capacity (kJ/(m³ K)) | Mean speed (km/s) | Mean width (THz) | Particle conductivity (mW/(m K)) |
| --- | --- | --- | --- | --- | --- |
| 1 | 1.36 | 10.6 | 0.879 | 0.0204 | 34.4 |
| 2 | 1.37 | 10.6 | 0.846 | 0.0205 | 29.9 |
| 3 | 1.40 | 10.6 | 0.766 | 0.0213 | 23.4 |
| 4 | 1.40 | 10.8 | 0.901 | 0.0192 | 68.3 |
| 5 | 1.50 | 10.8 | 0.789 | 0.0261 | 62.4 |
| 6 | 1.53 | 10.8 | 0.842 | 0.0196 | 180.9 |
| 7 | 1.56 | 10.8 | 0.909 | 0.0247 | 41.9 |
| 8 | 1.58 | 10.8 | 0.881 | 0.0191 | 42.0 |
| 9 | 1.60 | 10.8 | 1.028 | 0.0256 | 42.2 |
| 10 | 1.62 | 10.8 | 1.030 | 0.0242 | 47.7 |
| 11 | 1.63 | 10.8 | 1.003 | 0.0158 | 96.3 |
| 12 | 1.64 | 10.8 | 1.059 | 0.0176 | 79.9 |
| 13 | 1.65 | 10.8 | 0.960 | 0.0195 | 38.5 |
| 14 | 1.67 | 10.8 | 0.999 | 0.0166 | 40.8 |
| 15 | 1.68 | 10.8 | 0.975 | 0.0162 | 39.1 |
| 16 | 1.69 | 10.8 | 0.878 | 0.0229 | 31.2 |
| 17 | 1.70 | 10.8 | 0.974 | 0.0180 | 51.4 |
| 18 | 1.72 | 10.8 | 0.939 | 0.0166 | 32.1 |
| 19 | 1.73 | 10.8 | 0.899 | 0.0180 | 28.4 |
| 20 | 1.75 | 10.8 | 0.894 | 0.0187 | 39.6 |
| 21 | 1.76 | 10.8 | 0.883 | 0.0190 | 27.5 |
| 22 | 1.78 | 10.8 | 0.856 | 0.0171 | 29.9 |
| 23 | 1.79 | 10.8 | 0.899 | 0.0182 | 35.7 |
| 24 | 1.81 | 10.8 | 0.731 | 0.0188 | 20.2 |
| 25 | 1.83 | 10.8 | 0.961 | 0.0191 | 40.9 |
| 26 | 1.85 | 10.8 | 0.820 | 0.0178 | 28.9 |
| 27 | 1.86 | 10.8 | 0.998 | 0.0179 | 35.4 |
| 28 | 1.88 | 10.8 | 0.923 | 0.0170 | 39.2 |
| 29 | 1.90 | 10.8 | 0.917 | 0.0162 | 38.7 |
| 30 | 1.91 | 10.8 | 0.901 | 0.0166 | 37.1 |
| 31 | 1.93 | 10.8 | 0.918 | 0.0179 | 48.4 |
| 32 | 1.95 | 10.8 | 0.935 | 0.0165 | 71.9 |
| 33 | 1.96 | 10.8 | 0.913 | 0.0176 | 37.3 |
| 34 | 1.98 | 10.8 | 0.925 | 0.0168 | 33.6 |
| 35 | 2.00 | 10.8 | 0.989 | 0.0149 | 55.5 |
| 36 | 2.01 | 10.8 | 0.892 | 0.0153 | 44.5 |
| 37 | 2.03 | 10.8 | 0.846 | 0.0142 | 67.5 |
| 38 | 2.05 | 10.8 | 0.766 | 0.0159 | 33.5 |
| 39 | 2.06 | 10.8 | 0.845 | 0.0149 | 40.9 |
| 40 | 2.07 | 10.8 | 0.855 | 0.0161 | 43.7 |
| 41 | 2.09 | 10.8 | 0.703 | 0.0151 | 33.8 |
| 42 | 2.11 | 10.8 | 0.801 | 0.0142 | 34.8 |
| 43 | 2.12 | 10.8 | 0.770 | 0.0140 | 35.4 |
| 44 | 2.14 | 10.8 | 0.676 | 0.0128 | 30.8 |
| 45 | 2.15 | 10.8 | 0.753 | 0.0149 | 31.8 |
| 46 | 2.17 | 10.7 | 0.633 | 0.0150 | 22.5 |
| 47 | 2.18 | 10.7 | 0.799 | 0.0140 | 42.6 |
| 48 | 2.20 | 10.7 | 0.758 | 0.0135 | 47.2 |
| 49 | 2.21 | 10.7 | 0.699 | 0.0128 | 45.5 |
| 50 | 2.23 | 10.7 | 0.701 | 0.0161 | 26.2 |
| 51 | 2.24 | 10.7 | 0.681 | 0.0121 | 35.0 |
| 52 | 2.26 | 10.7 | 0.655 | 0.0118 | 29.5 |
| 53 | 2.27 | 10.7 | 0.803 | 0.0140 | 34.2 |
| 54 | 2.29 | 10.7 | 0.801 | 0.0119 | 43.8 |
| 55 | 2.30 | 10.7 | 0.651 | 0.0117 | 37.2 |
| 56 | 2.32 | 10.7 | 0.774 | 0.0120 | 36.1 |
| 57 | 2.34 | 10.7 | 0.607 | 0.0128 | 23.9 |
| 58 | 2.36 | 10.7 | 0.679 | 0.0113 | 35.2 |
| 59 | 2.37 | 10.7 | 0.707 | 0.0121 | 28.3 |
| 60 | 2.38 | 10.7 | 0.569 | 0.0116 | 20.9 |
| 61 | 2.39 | 10.7 | 0.845 | 0.0123 | 41.3 |
| 62 | 2.41 | 10.7 | 0.518 | 0.0123 | 18.4 |
| 63 | 2.42 | 10.7 | 0.719 | 0.0120 | 29.6 |
| 64 | 2.44 | 10.7 | 0.489 | 0.0119 | 15.4 |
| 65 | 2.45 | 10.7 | 0.763 | 0.0125 | 30.2 |
| 66 | 2.47 | 10.7 | 0.654 | 0.0133 | 24.5 |
| 67 | 2.48 | 10.7 | 0.542 | 0.0135 | 16.4 |
| 68 | 2.50 | 10.7 | 0.552 | 0.0140 | 16.6 |
| 69 | 2.52 | 10.7 | 0.525 | 0.0132 | 14.2 |
| 70 | 2.54 | 10.7 | 0.728 | 0.0131 | 27.7 |
| 71 | 2.56 | 10.7 | 0.596 | 0.0121 | 21.1 |
| 72 | 2.58 | 10.7 | 0.556 | 0.0141 | 16.4 |
| 73 | 2.59 | 10.7 | 0.708 | 0.0117 | 30.3 |
| 74 | 2.62 | 10.7 | 0.566 | 0.0120 | 18.0 |
| 75 | 2.64 | 10.7 | 0.585 | 0.0134 | 17.8 |
| 76 | 2.65 | 10.7 | 0.606 | 0.0127 | 19.4 |
| 77 | 2.68 | 10.7 | 0.729 | 0.0137 | 27.4 |
| 78 | 2.70 | 10.7 | 0.540 | 0.0130 | 16.2 |
| 79 | 2.72 | 10.7 | 0.550 | 0.0127 | 18.4 |
| 80 | 2.74 | 10.7 | 0.557 | 0.0145 | 21.1 |
| 81 | 2.76 | 10.7 | 0.691 | 0.0148 | 27.0 |
| 82 | 2.80 | 10.7 | 0.430 | 0.0201 | 8.9 |
| 83 | 2.82 | 10.7 | 0.388 | 0.0154 | 9.6 |
| 84 | 2.85 | 10.7 | 0.430 | 0.0192 | 9.5 |
| 85 | 2.87 | 10.7 | 0.607 | 0.0203 | 12.0 |
| 86 | 2.89 | 10.7 | 0.525 | 0.0216 | 8.8 |
| 87 | 2.91 | 10.7 | 0.527 | 0.0233 | 10.7 |
| 88 | 2.92 | 10.7 | 0.506 | 0.0232 | 7.1 |
| 89 | 2.95 | 10.7 | 0.478 | 0.0254 | 8.5 |
| 90 | 2.97 | 10.7 | 0.462 | 0.0265 | 7.4 |
| 91 | 2.99 | 10.7 | 0.447 | 0.0277 | 5.9 |
| 92 | 3.00 | 10.7 | 0.508 | 0.0287 | 8.7 |
| 93 | 3.02 | 10.7 | 0.394 | 0.0268 | 5.8 |
| 94 | 3.02 | 10.7 | 0.387 | 0.0270 | 4.9 |
| 95 | 3.04 | 10.6 | 0.344 | 0.0277 | 3.9 |
| 96 | 3.05 | 10.6 | 0.310 | 0.0264 | 2.8 |
| 97 | 3.06 | 10.6 | 0.335 | 0.0278 | 4.5 |
| 98 | 3.08 | 10.6 | 0.299 | 0.0297 | 2.6 |
| 99 | 3.09 | 10.6 | 0.289 | 0.0294 | 4.1 |
| 100 | 3.11 | 10.6 | 0.310 | 0.0305 | 3.9 |
| 101 | 3.12 | 10.6 | 0.253 | 0.0300 | 1.6 |
| 102 | 3.12 | 10.6 | 0.318 | 0.0312 | 3.7 |
| 103 | 3.13 | 10.6 | 0.224 | 0.0295 | 1.3 |
| 104 | 3.14 | 10.6 | 0.322 | 0.0325 | 4.0 |
| 105 | 3.15 | 10.6 | 0.228 | 0.0321 | 1.6 |
| 106 | 3.16 | 10.6 | 0.271 | 0.0316 | 1.6 |
| 107 | 3.17 | 10.6 | 0.170 | 0.0331 | 0.6 |
| 108 | 3.19 | 10.6 | 0.268 | 0.0346 | 1.7 |
| 109 | 3.19 | 10.6 | 0.250 | 0.0358 | 1.3 |
| 110 | 3.21 | 10.6 | 0.275 | 0.0405 | 1.3 |
| 111 | 3.23 | 10.6 | 0.273 | 0.0424 | 1.5 |
| 112 | 3.25 | 10.6 | 0.235 | 0.0401 | 1.2 |
| 113 | 3.27 | 10.6 | 0.323 | 0.0388 | 1.7 |
| 114 | 3.29 | 10.6 | 0.448 | 0.0469 | 3.4 |
| 115 | 3.30 | 10.6 | 0.423 | 0.0425 | 2.5 |
| 116 | 3.32 | 10.6 | 0.264 | 0.0455 | 1.3 |
| 117 | 3.34 | 10.6 | 0.309 | 0.0471 | 1.3 |
| 118 | 3.35 | 10.6 | 0.315 | 0.0484 | 1.7 |
| 119 | 3.38 | 10.6 | 0.355 | 0.0431 | 3.0 |
| 120 | 3.39 | 10.6 | 0.229 | 0.0520 | 0.9 |
| 121 | 3.41 | 10.6 | 0.350 | 0.0549 | 1.7 |
| 122 | 3.44 | 10.6 | 0.274 | 0.0536 | 1.0 |
| 123 | 3.45 | 10.6 | 0.342 | 0.0572 | 1.5 |
| 124 | 3.49 | 10.6 | 0.652 | 0.0568 | 10.3 |
| 125 | 3.52 | 10.6 | 0.496 | 0.0478 | 3.5 |
| 126 | 3.57 | 10.6 | 0.697 | 0.0485 | 7.6 |
| 127 | 3.65 | 10.6 | 0.455 | 0.0466 | 4.2 |
| 128 | 3.73 | 10.5 | 0.497 | 0.0577 | 4.1 |
| 129 | 3.85 | 10.5 | 0.531 | 0.0654 | 3.7 |
| 130 | 3.98 | 10.5 | 0.397 | 0.0647 | 2.0 |
| 131 | 4.08 | 10.5 | 0.734 | 0.0814 | 9.3 |
| 132 | 4.16 | 10.5 | 0.782 | 0.0737 | 10.0 |
| 133 | 4.35 | 10.4 | 0.845 | 0.0949 | 7.0 |
| 134 | 4.49 | 10.4 | 0.683 | 0.0923 | 4.8 |
| 135 | 4.66 | 10.4 | 0.948 | 0.0944 | 8.2 |
| 136 | 4.73 | 10.4 | 0.835 | 0.0819 | 6.2 |
| 137 | 4.86 | 10.3 | 0.646 | 0.0995 | 6.9 |
| 138 | 5.12 | 10.3 | 0.824 | 0.1351 | 6.4 |
| 139 | 5.39 | 10.2 | 0.897 | 0.0907 | 6.4 |
| 140 | 5.47 | 10.2 | 0.649 | 0.1105 | 2.7 |
| 141 | 5.53 | 10.2 | 0.495 | 0.1180 | 1.4 |
| 142 | 5.70 | 10.1 | 0.442 | 0.1791 | 1.7 |
| 143 | 5.77 | 10.1 | 0.485 | 0.1210 | 1.7 |
| 144 | 5.80 | 10.1 | 0.434 | 0.1189 | 1.2 |

The heat capacity comes to 1.54 MJ/(m³ K), and the last column to 3.28 W/(m K). The mean mode moves at 0.64 km/s and has a width of 0.031 THz, against a mean spacing between branches of 6.28/144 = 0.044 THz. Weighted by the particle conductivity, the median speed is 1.11 km/s, the median lifetime 13 ps and the median mean free path 13 nm.

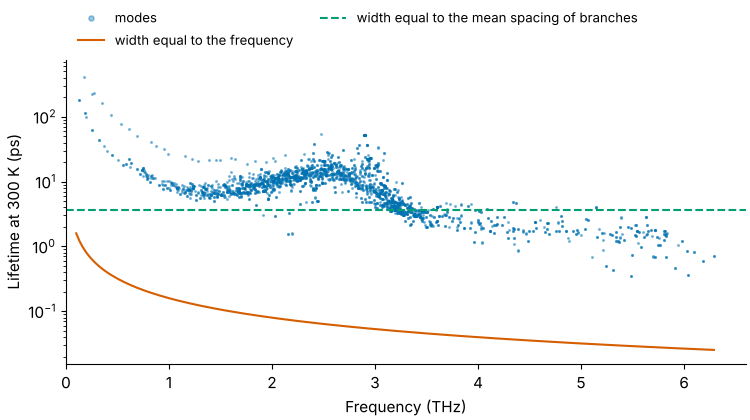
The lifetimes at 300 K of 2,500 modes of S87, picked at random from the mesh's distinct wave vectors. Modes below the dashed line overlap their neighbours, as do some above it where branches crowd. Below the solid line a mode would hardly oscillate, and none of those drawn lies there.

#### The conductivity

Conductivities are in W/(m K). x, y and z are the Cartesian axes in which the conventional cell's unit vectors are a = (1.000, 0.000, 0.000), b = (0.000, 1.000, 0.000), c = (0.000, 0.000, 1.000).

| T (K) | xx | yy | zz | yz | xz | xy | Mean as particles | Mean between branches | Mean in total | Width ÷ frequency, capped at 100%, mean by heat capacity |
| --- | --- | --- | --- | --- | --- | --- | --- | --- | --- | --- |
| 50 | 23.484 | 23.484 | 13.358 | 0.000 | 0.000 | 0.000 | 19.968 | 0.140 | 20.109 | 0.1% |
| 100 | 12.446 | 12.446 | 5.304 | 0.000 | 0.000 | 0.000 | 9.847 | 0.218 | 10.065 | 0.3% |
| 150 | 8.489 | 8.489 | 3.475 | 0.000 | 0.000 | 0.000 | 6.563 | 0.255 | 6.818 | 0.5% |
| 200 | 6.471 | 6.471 | 2.664 | 0.000 | 0.000 | 0.000 | 4.923 | 0.279 | 5.202 | 0.7% |
| 300 | 4.430 | 4.430 | 1.915 | 0.000 | 0.000 | 0.000 | 3.283 | 0.308 | 3.592 | 1.1% |
| 400 | 3.399 | 3.399 | 1.565 | 0.000 | 0.000 | 0.000 | 2.463 | 0.325 | 2.788 | 1.4% |
| 500 | 2.777 | 2.777 | 1.362 | 0.000 | 0.000 | 0.000 | 1.971 | 0.335 | 2.305 | 1.8% |
| 600 | 2.359 | 2.359 | 1.230 | 0.000 | 0.000 | 0.000 | 1.642 | 0.340 | 1.982 | 2.1% |
| 750 | 1.938 | 1.938 | 1.098 | 0.000 | 0.000 | 0.000 | 1.314 | 0.344 | 1.658 | 2.7% |
| 900 | 1.654 | 1.654 | 1.008 | 0.000 | 0.000 | 0.000 | 1.095 | 0.344 | 1.439 | 3.2% |

At 300 K the principal values are 1.92, 4.43 and 4.43, and the terms between branches give 9% of the mean. From 300 to 600 K the mean goes as T to the power −0.86, where particles with a classical heat capacity would give −1. The value at 50 K hangs on few modes, and is the least sure.

With the heat capacity C, the mean conductivity gives the diffusivity κ/C, which sets how fast a change of temperature spreads, and the effusivity √(κC), which sets how much heat a surface takes up.

| T (K) | κ (W/(m K)) | C (MJ/(m³ K)) | Diffusivity (mm²/s) | Effusivity (W √s/(m² K)) |
| --- | --- | --- | --- | --- |
| 100 | 10.1 | 1.34 | 7.51 | 3670 |
| 300 | 3.59 | 1.54 | 2.34 | 2350 |
| 600 | 1.98 | 1.56 | 1.27 | 1760 |

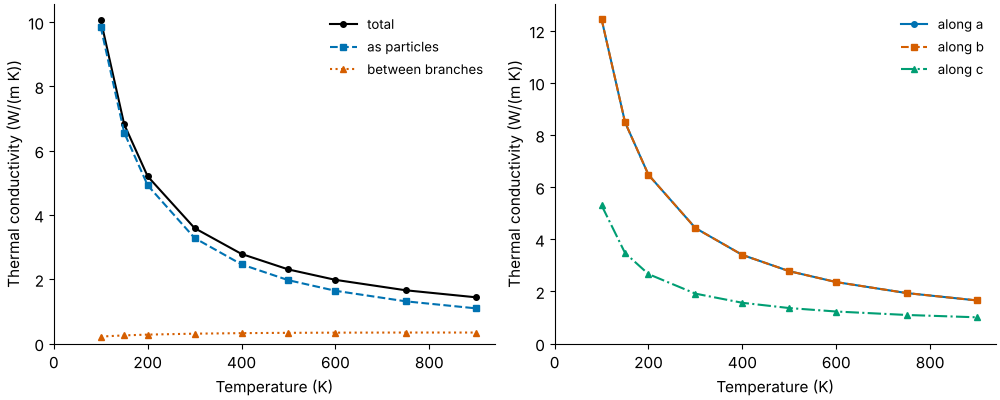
The lattice's thermal conductivity of S87, from the first run (on a mesh, with Lorentzian lines), as the mean over directions with its two parts (left), and in total along the conventional cell's axes (right).

#### Which phonons carry it

| Frequency (THz) | Particle conductivity at 300 K (mW/(m K)) |
| --- | --- |
| 0.00 to 0.31 | 248.2 |
| 0.31 to 0.63 | 163.4 |
| 0.63 to 0.94 | 155.8 |
| 0.94 to 1.26 | 176.3 |
| 1.26 to 1.57 | 233.3 |
| 1.57 to 1.89 | 372.2 |
| 1.89 to 2.20 | 466.6 |
| 2.20 to 2.52 | 637.1 |
| 2.52 to 2.83 | 485.9 |
| 2.83 to 3.15 | 203.1 |
| 3.15 to 3.46 | 31.0 |
| 3.46 to 3.77 | 30.5 |
| 3.77 to 4.09 | 8.5 |
| 4.09 to 4.40 | 23.6 |
| 4.40 to 4.72 | 11.1 |
| 4.72 to 5.03 | 8.1 |
| 5.03 to 5.35 | 17.8 |
| 5.35 to 5.66 | 9.2 |
| 5.66 to 5.98 | 1.3 |
| 5.98 to 6.29 | 0.3 |

| Mean free path up to (nm) | Share of the particle conductivity |
| --- | --- |
| 0.96 | 0.4% |
| 1.9 | 1.8% |
| 3.9 | 5.3% |
| 7.7 | 18.2% |
| 15 | 57.3% |
| 31 | 79.4% |
| 62 | 87.7% |
| 124 | 88.9% |
| 247 | 90.2% |
| 495 | 95.4% |
| 990 | 95.4% |

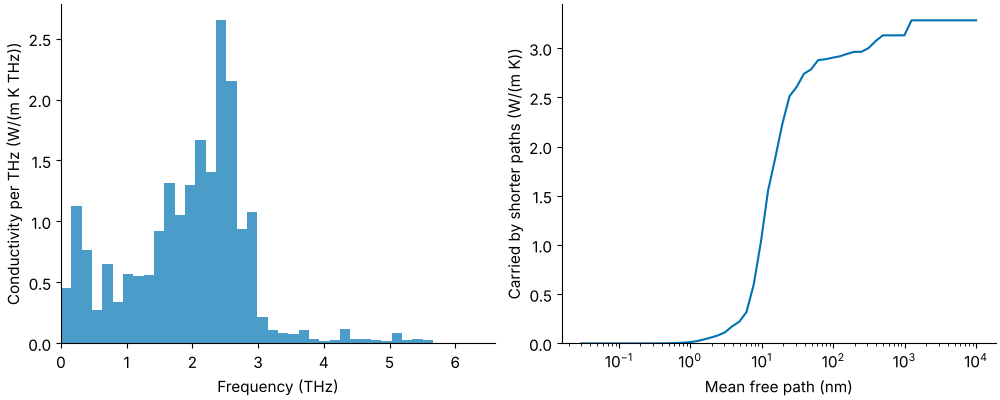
Which phonons of S87 carry the particle part of the conductivity at 300 K, by frequency (left) and accumulated over mean free path (right). Half of it comes from under 2.1 THz, and half from paths shorter than 13 nm.

Walls a distance L apart add a rate of about v/L to each mode. This is the mean conductivity with them, taking the terms between branches as unchanged, beside that of an isotopically pure crystal.

| T (K) | Large crystal | L = 10 nm | L = 30 nm | L = 100 nm | L = 1,000 nm | No isotopes |
| --- | --- | --- | --- | --- | --- | --- |
| 100 | 10.1 | 2.11 | 3.97 | 6.29 | 8.90 | 10.1 |
| 300 | 3.59 | 1.64 | 2.34 | 2.91 | 3.41 | 3.60 |
| 600 | 1.98 | 1.24 | 1.54 | 1.75 | 1.93 | 1.98 |

#### Convergence

At 300 K, as means over directions in W/(m K):

| Run | Wave vectors | Range of the constants (Å) | As particles | Between branches | Total |
| --- | --- | --- | --- | --- | --- |
| Main | 147 | 6.47 | 3.283 | 0.308 | 3.592 |
| Coarser mesh | 64 | 6.47 | 2.760 | 0.362 | 3.122 |
| Coarser mesh and shorter range | 64 | 5.34 | 2.971 | 0.360 | 3.331 |

The runs' differences give an error bar on the mean at 300 K. Where the finer mesh gives more, what a mesh misses is taken to go as its spacing.

| Source | Arithmetic | Change (W/(m K)) |
| --- | --- | --- |
| Mesh, carried on to an endless one | (3.592 − 3.122)/(∛(147/64) − 1) | 1.471 |
| Range of the constants | 3.331 − 3.122 | 0.209 |

The root of the sum of their squares is 1.486 W/(m K).

A finite mesh misses the longest sound waves, and relaxation times treat collisions that keep the crystal momentum as if they resisted the flow. Both tend to make the value too low, and leaving out four-phonon scattering and defects makes it too high.

### The polymorph's values

At 300 K the mean is 3.6 ± 1.5 W/(m K). That bar is the mean's alone, and covers the mesh and the range of the third-order constants, but those constants weren't tested against DFT for S87. It doesn't cover the harmonic supercell's size, four-phonon scattering, the shift of frequencies with temperature or defects, which may matter more.

At 300 K S87 conducts 4.43, 4.43 and 1.92 W/(m K) along its conventional axes a, b and c. Half of its particle part comes from mean free paths under 13 nm, and grains of 30 nm would bring the mean down to 2.34 W/(m K).

Along the cell's longest repeat S87 conducts 1.92 W/(m K) at 300 K on the main mesh, and 0.471 on the coarser one. The main mesh is fine along that line and coarse across it, which can overstate the sound waves that run that way. So that value and the anisotropy aren't converged. In S87 a coarser mesh changes the value at 300 K by −13%, so it isn't converged to better than that. This is the lattice's part alone. If it is a metal, as in the DFT that relaxed it, the electrons carry heat too and scatter the phonons, and both are left out. The values are for a perfect crystal, and assume that the phase survives at each temperature.

Further known sources of error: the mesh of k-points or wave vectors.

## Local structure and the atoms' vibrations of polymorph S87

The phonons here are calculated in the learned interatomic potential that was used for the structure search.

Total scattering and X-ray absorption fine structure see distances between atoms, blurred by vibration. Neighbours tend to move together, so the blur is less than their separate motions would give. For two atoms joined by the unit vector d, the mean square relative displacement is σ² = d·U₁·d + d·U₂·d − 2⟨(d·u₁)(d·u₂)⟩, where U is an atom's own mean square displacement and the last term is summed over all the phonons with their phases.

### Polymorph S87

The phonons are the learned potential's, from a supercell of 3408 atoms and a mesh of 22×22×2 wave vectors. Distances are those of its static structure, with no thermal expansion.

#### Near contacts

Each row is a set of contacts that symmetry makes equal, in the first shell of its two elements. Two elements are listed if their shortest distance is within 1.25 times the larger of their nearest-neighbour distances. A shell ends at the widest gap in their distances that begins within 1.35 times the shortest. σ² is in Å². The last column is the share of the two atoms' separate motion at 300 K that their moving together removes.

| Pair | Length (Å) | In the primitive cell | σ² at 20 K | σ² at 100 K | σ² at 200 K | σ² at 300 K | σ² at 450 K | σ² at 600 K | Correlation |
| --- | --- | --- | --- | --- | --- | --- | --- | --- | --- |
| Nb–Nb | 2.761 | 4 | 0.0022 | 0.0029 | 0.0046 | 0.0065 | 0.0095 | 0.0126 | 51% |
| Nb–Nb | 2.765 | 4 | 0.0022 | 0.0029 | 0.0046 | 0.0065 | 0.0095 | 0.0126 | 49% |
| Nb–Nb | 2.823 | 4 | 0.0026 | 0.0037 | 0.0061 | 0.0088 | 0.0130 | 0.0173 | 43% |
| Nb–Nb | 2.823 | 4 | 0.0026 | 0.0037 | 0.0062 | 0.0090 | 0.0132 | 0.0175 | 45% |
| Nb–Nb | 2.960 | 4 | 0.0024 | 0.0033 | 0.0054 | 0.0078 | 0.0114 | 0.0151 | 41% |
| Nb–Nb | 3.063 | 1 | 0.0026 | 0.0039 | 0.0066 | 0.0095 | 0.0141 | 0.0186 | 40% |
| Nb–Nb | 3.063 | 1 | 0.0026 | 0.0038 | 0.0065 | 0.0094 | 0.0138 | 0.0183 | 40% |
| Nb–Nb | 3.465 | 2 | 0.0028 | 0.0041 | 0.0069 | 0.0100 | 0.0148 | 0.0197 | 19% |
| Nb–Nb | 3.465 | 2 | 0.0027 | 0.0038 | 0.0064 | 0.0093 | 0.0137 | 0.0182 | 21% |
| Nb–Nb | 3.465 | 2 | 0.0028 | 0.0041 | 0.0069 | 0.0100 | 0.0148 | 0.0196 | 21% |
| Nb–Nb | 3.465 | 2 | 0.0037 | 0.0065 | 0.0118 | 0.0174 | 0.0258 | 0.0343 | 7% |
| Nb–Nb | 3.465 | 2 | 0.0039 | 0.0070 | 0.0129 | 0.0189 | 0.0282 | 0.0374 | 6% |
| Nb–Nb | 3.465 | 2 | 0.0027 | 0.0038 | 0.0065 | 0.0094 | 0.0139 | 0.0184 | 27% |
| Nb–Nb | 3.465 | 2 | 0.0026 | 0.0038 | 0.0064 | 0.0092 | 0.0135 | 0.0180 | 27% |
| Nb–Nb | 3.465 | 2 | 0.0028 | 0.0041 | 0.0069 | 0.0100 | 0.0148 | 0.0196 | 21% |
| Lu–Nb | 3.114 | 4 | 0.0023 | 0.0035 | 0.0060 | 0.0087 | 0.0129 | 0.0171 | 48% |
| Lu–Nb | 3.129 | 4 | 0.0024 | 0.0038 | 0.0066 | 0.0096 | 0.0142 | 0.0188 | 47% |
| Lu–Nb | 3.130 | 4 | 0.0021 | 0.0032 | 0.0055 | 0.0079 | 0.0117 | 0.0155 | 43% |
| Lu–Nb | 3.151 | 4 | 0.0023 | 0.0035 | 0.0060 | 0.0087 | 0.0129 | 0.0171 | 41% |
| Lu–Nb | 3.151 | 4 | 0.0023 | 0.0035 | 0.0060 | 0.0087 | 0.0129 | 0.0172 | 41% |
| Lu–Nb | 3.154 | 4 | 0.0023 | 0.0035 | 0.0060 | 0.0087 | 0.0129 | 0.0171 | 40% |
| Lu–Nb | 3.229 | 1 | 0.0022 | 0.0034 | 0.0059 | 0.0085 | 0.0126 | 0.0167 | 43% |
| Lu–Nb | 3.254 | 1 | 0.0023 | 0.0036 | 0.0063 | 0.0091 | 0.0135 | 0.0179 | 42% |
| Lu–Nb | 3.254 | 1 | 0.0023 | 0.0036 | 0.0063 | 0.0092 | 0.0135 | 0.0180 | 42% |
| Lu–Nb | 3.268 | 1 | 0.0023 | 0.0037 | 0.0065 | 0.0094 | 0.0139 | 0.0185 | 41% |
| Lu–Nb | 3.324 | 1 | 0.0023 | 0.0036 | 0.0064 | 0.0093 | 0.0137 | 0.0182 | 39% |
| Lu–Nb | 3.348 | 1 | 0.0024 | 0.0038 | 0.0067 | 0.0098 | 0.0145 | 0.0192 | 37% |
| Nb–Tl | 3.972 | 1 | 0.0031 | 0.0066 | 0.0124 | 0.0183 | 0.0273 | 0.0364 | 4% |
| Nb–Tl | 4.002 | 1 | 0.0030 | 0.0063 | 0.0117 | 0.0174 | 0.0259 | 0.0344 | 3% |
| Lu–Lu | 3.393 | 4 | 0.0021 | 0.0038 | 0.0069 | 0.0102 | 0.0152 | 0.0202 | 43% |
| Lu–Lu | 3.419 | 4 | 0.0022 | 0.0040 | 0.0073 | 0.0108 | 0.0160 | 0.0213 | 40% |
| Lu–Lu | 3.423 | 4 | 0.0021 | 0.0039 | 0.0071 | 0.0104 | 0.0155 | 0.0206 | 39% |
| Lu–Lu | 3.436 | 4 | 0.0022 | 0.0040 | 0.0074 | 0.0109 | 0.0161 | 0.0215 | 38% |
| Lu–Lu | 3.437 | 4 | 0.0022 | 0.0041 | 0.0074 | 0.0110 | 0.0163 | 0.0217 | 38% |
| Lu–Lu | 3.437 | 4 | 0.0022 | 0.0041 | 0.0074 | 0.0110 | 0.0163 | 0.0217 | 38% |
| Lu–Lu | 3.442 | 4 | 0.0022 | 0.0041 | 0.0075 | 0.0110 | 0.0164 | 0.0218 | 37% |
| Lu–Lu | 3.445 | 4 | 0.0022 | 0.0041 | 0.0076 | 0.0111 | 0.0166 | 0.0220 | 37% |
| Lu–Lu | 3.448 | 4 | 0.0022 | 0.0041 | 0.0076 | 0.0112 | 0.0166 | 0.0221 | 36% |
| Lu–Lu | 3.449 | 4 | 0.0022 | 0.0042 | 0.0077 | 0.0114 | 0.0170 | 0.0226 | 38% |
| Lu–Lu | 3.449 | 4 | 0.0022 | 0.0042 | 0.0077 | 0.0113 | 0.0169 | 0.0225 | 38% |
| Lu–Lu | 3.449 | 4 | 0.0022 | 0.0042 | 0.0077 | 0.0114 | 0.0170 | 0.0225 | 38% |
| Lu–Lu | 3.449 | 4 | 0.0022 | 0.0042 | 0.0077 | 0.0114 | 0.0170 | 0.0226 | 38% |
| Lu–Lu | 3.449 | 4 | 0.0022 | 0.0042 | 0.0077 | 0.0114 | 0.0169 | 0.0225 | 38% |
| Lu–Lu | 3.449 | 4 | 0.0022 | 0.0042 | 0.0077 | 0.0114 | 0.0170 | 0.0225 | 38% |
| Lu–Lu | 3.449 | 4 | 0.0022 | 0.0042 | 0.0077 | 0.0114 | 0.0169 | 0.0225 | 38% |
| Lu–Lu | 3.449 | 4 | 0.0022 | 0.0042 | 0.0077 | 0.0114 | 0.0170 | 0.0226 | 38% |
| Lu–Lu | 3.451 | 4 | 0.0022 | 0.0042 | 0.0077 | 0.0113 | 0.0169 | 0.0225 | 38% |
| Lu–Lu | 3.452 | 4 | 0.0022 | 0.0041 | 0.0075 | 0.0110 | 0.0164 | 0.0218 | 37% |
| Lu–Lu | 3.453 | 4 | 0.0022 | 0.0042 | 0.0078 | 0.0115 | 0.0171 | 0.0227 | 37% |
| Lu–Lu | 3.453 | 4 | 0.0022 | 0.0041 | 0.0075 | 0.0110 | 0.0164 | 0.0218 | 37% |
| Lu–Lu | 3.453 | 4 | 0.0022 | 0.0042 | 0.0078 | 0.0115 | 0.0171 | 0.0227 | 38% |
| Lu–Lu | 3.453 | 4 | 0.0022 | 0.0041 | 0.0075 | 0.0110 | 0.0164 | 0.0218 | 37% |
| Lu–Lu | 3.453 | 4 | 0.0022 | 0.0042 | 0.0078 | 0.0115 | 0.0171 | 0.0227 | 38% |
| Lu–Lu | 3.455 | 4 | 0.0022 | 0.0039 | 0.0072 | 0.0106 | 0.0158 | 0.0210 | 37% |
| Lu–Lu | 3.465 | 2 | 0.0021 | 0.0040 | 0.0073 | 0.0107 | 0.0160 | 0.0212 | 36% |
| Lu–Lu | 3.465 | 2 | 0.0021 | 0.0039 | 0.0071 | 0.0104 | 0.0155 | 0.0207 | 35% |
| Lu–Lu | 3.465 | 2 | 0.0022 | 0.0041 | 0.0076 | 0.0112 | 0.0167 | 0.0222 | 34% |
| Lu–Lu | 3.465 | 2 | 0.0022 | 0.0040 | 0.0074 | 0.0109 | 0.0162 | 0.0215 | 34% |
| Lu–Lu | 3.465 | 2 | 0.0022 | 0.0040 | 0.0074 | 0.0110 | 0.0163 | 0.0217 | 33% |
| Lu–Lu | 3.465 | 2 | 0.0020 | 0.0035 | 0.0064 | 0.0094 | 0.0140 | 0.0186 | 33% |
| Lu–Lu | 3.465 | 2 | 0.0022 | 0.0041 | 0.0075 | 0.0111 | 0.0165 | 0.0219 | 33% |
| Lu–Lu | 3.465 | 2 | 0.0022 | 0.0042 | 0.0078 | 0.0115 | 0.0171 | 0.0227 | 35% |
| Lu–Lu | 3.465 | 2 | 0.0022 | 0.0041 | 0.0075 | 0.0111 | 0.0165 | 0.0219 | 33% |
| Lu–Lu | 3.465 | 2 | 0.0021 | 0.0040 | 0.0073 | 0.0107 | 0.0159 | 0.0211 | 36% |
| Lu–Lu | 3.465 | 2 | 0.0023 | 0.0043 | 0.0079 | 0.0117 | 0.0174 | 0.0231 | 36% |
| Lu–Lu | 3.465 | 2 | 0.0022 | 0.0042 | 0.0078 | 0.0115 | 0.0172 | 0.0228 | 36% |
| Lu–Lu | 3.465 | 2 | 0.0021 | 0.0040 | 0.0073 | 0.0108 | 0.0160 | 0.0213 | 36% |
| Lu–Lu | 3.465 | 2 | 0.0023 | 0.0043 | 0.0078 | 0.0116 | 0.0172 | 0.0229 | 36% |
| Lu–Lu | 3.465 | 2 | 0.0023 | 0.0043 | 0.0079 | 0.0117 | 0.0174 | 0.0232 | 36% |
| Lu–Lu | 3.465 | 2 | 0.0021 | 0.0038 | 0.0070 | 0.0103 | 0.0154 | 0.0205 | 35% |
| Lu–Lu | 3.465 | 2 | 0.0023 | 0.0043 | 0.0079 | 0.0117 | 0.0174 | 0.0231 | 36% |
| Lu–Lu | 3.465 | 2 | 0.0022 | 0.0042 | 0.0078 | 0.0115 | 0.0171 | 0.0227 | 35% |
| Lu–Lu | 3.465 | 2 | 0.0022 | 0.0042 | 0.0077 | 0.0113 | 0.0168 | 0.0224 | 36% |
| Lu–Lu | 3.465 | 2 | 0.0022 | 0.0040 | 0.0073 | 0.0108 | 0.0160 | 0.0213 | 35% |
| Lu–Lu | 3.465 | 2 | 0.0023 | 0.0043 | 0.0079 | 0.0117 | 0.0174 | 0.0231 | 37% |
| Lu–Lu | 3.465 | 2 | 0.0021 | 0.0038 | 0.0070 | 0.0103 | 0.0153 | 0.0204 | 35% |
| Lu–Lu | 3.465 | 2 | 0.0023 | 0.0043 | 0.0078 | 0.0116 | 0.0172 | 0.0229 | 36% |
| Lu–Lu | 3.465 | 2 | 0.0020 | 0.0036 | 0.0066 | 0.0097 | 0.0144 | 0.0191 | 33% |
| Lu–Lu | 3.465 | 2 | 0.0022 | 0.0041 | 0.0076 | 0.0113 | 0.0167 | 0.0223 | 35% |
| Lu–Lu | 3.465 | 2 | 0.0022 | 0.0040 | 0.0074 | 0.0109 | 0.0162 | 0.0215 | 35% |
| Lu–Lu | 3.465 | 2 | 0.0023 | 0.0043 | 0.0079 | 0.0117 | 0.0174 | 0.0231 | 37% |
| Lu–Lu | 3.465 | 2 | 0.0023 | 0.0043 | 0.0079 | 0.0117 | 0.0174 | 0.0231 | 37% |
| Lu–Lu | 3.465 | 2 | 0.0022 | 0.0041 | 0.0076 | 0.0112 | 0.0167 | 0.0222 | 34% |
| Lu–Lu | 3.465 | 2 | 0.0022 | 0.0041 | 0.0076 | 0.0112 | 0.0167 | 0.0221 | 34% |
| Lu–Lu | 3.465 | 2 | 0.0023 | 0.0043 | 0.0079 | 0.0117 | 0.0174 | 0.0231 | 37% |
| Lu–Lu | 3.465 | 2 | 0.0023 | 0.0043 | 0.0079 | 0.0117 | 0.0174 | 0.0231 | 36% |
| Lu–Lu | 3.465 | 2 | 0.0021 | 0.0040 | 0.0073 | 0.0107 | 0.0159 | 0.0212 | 36% |
| Lu–Lu | 3.465 | 2 | 0.0023 | 0.0043 | 0.0079 | 0.0117 | 0.0174 | 0.0231 | 36% |
| Lu–Lu | 3.465 | 2 | 0.0023 | 0.0043 | 0.0079 | 0.0117 | 0.0174 | 0.0231 | 37% |
| Lu–Lu | 3.465 | 2 | 0.0023 | 0.0043 | 0.0078 | 0.0116 | 0.0172 | 0.0229 | 36% |
| Lu–Lu | 3.513 | 4 | 0.0022 | 0.0042 | 0.0078 | 0.0115 | 0.0171 | 0.0227 | 32% |
| Lu–Lu | 3.513 | 4 | 0.0022 | 0.0042 | 0.0077 | 0.0113 | 0.0169 | 0.0224 | 32% |
| Lu–Lu | 3.514 | 4 | 0.0022 | 0.0043 | 0.0078 | 0.0116 | 0.0172 | 0.0229 | 34% |
| Lu–Lu | 3.522 | 4 | 0.0023 | 0.0043 | 0.0079 | 0.0117 | 0.0174 | 0.0231 | 31% |
| Lu–Lu | 4.115 | 1 | 0.0025 | 0.0055 | 0.0104 | 0.0154 | 0.0230 | 0.0306 | 12% |
| Lu–Lu | 4.116 | 1 | 0.0026 | 0.0058 | 0.0109 | 0.0161 | 0.0240 | 0.0320 | 13% |
| Lu–Lu | 4.140 | 1 | 0.0027 | 0.0062 | 0.0118 | 0.0175 | 0.0261 | 0.0348 | 14% |
| Lu–Lu | 4.141 | 1 | 0.0027 | 0.0062 | 0.0117 | 0.0174 | 0.0260 | 0.0346 | 14% |
| Lu–Tl | 3.195 | 4 | 0.0020 | 0.0036 | 0.0066 | 0.0097 | 0.0145 | 0.0193 | 46% |
| Lu–Tl | 3.197 | 4 | 0.0020 | 0.0036 | 0.0066 | 0.0097 | 0.0145 | 0.0193 | 44% |
| Lu–Tl | 3.201 | 4 | 0.0021 | 0.0039 | 0.0072 | 0.0106 | 0.0157 | 0.0209 | 45% |
| Lu–Tl | 3.205 | 4 | 0.0021 | 0.0039 | 0.0072 | 0.0107 | 0.0159 | 0.0212 | 45% |
| Lu–Tl | 3.207 | 4 | 0.0021 | 0.0039 | 0.0072 | 0.0107 | 0.0159 | 0.0211 | 45% |
| Lu–Tl | 3.207 | 4 | 0.0021 | 0.0039 | 0.0072 | 0.0107 | 0.0159 | 0.0212 | 45% |
| Lu–Tl | 3.208 | 4 | 0.0021 | 0.0039 | 0.0073 | 0.0107 | 0.0160 | 0.0212 | 45% |
| Lu–Tl | 3.209 | 4 | 0.0021 | 0.0039 | 0.0073 | 0.0107 | 0.0160 | 0.0212 | 45% |
| Tl–Tl | 3.465 | 2 | 0.0025 | 0.0059 | 0.0113 | 0.0168 | 0.0251 | 0.0334 | 18% |
| Tl–Tl | 3.465 | 2 | 0.0026 | 0.0062 | 0.0119 | 0.0177 | 0.0264 | 0.0352 | 19% |
| Tl–Tl | 3.465 | 2 | 0.0026 | 0.0062 | 0.0119 | 0.0177 | 0.0264 | 0.0352 | 19% |
| Tl–Tl | 3.465 | 2 | 0.0026 | 0.0061 | 0.0116 | 0.0172 | 0.0257 | 0.0343 | 17% |

Where a shell is narrow, a measurement sees its thermal σ² and the static variance of its lengths added together. By kind, and split at any gap of over 0.2 Å, these are:

| Pair | Contacts in the primitive cell | Mean length (Å) | Static variance (Å²) | Thermal σ² at 20 K (Å²) | At 300 K | Range of lengths (Å) | Range of σ² at 300 K |
| --- | --- | --- | --- | --- | --- | --- | --- |
| Nb–Nb from 2.76 Å | 22 | 2.848 | 0.0093 | 0.0024 | 0.0079 | 2.761 to 3.063 | 0.0065 to 0.0095 |
| Nb–Nb from 3.46 Å | 16 | 3.465 | 0.0000 | 0.0030 | 0.0118 | 3.465 to 3.465 | 0.0092 to 0.0189 |
| Lu–Nb | 30 | 3.166 | 0.0037 | 0.0023 | 0.0088 | 3.114 to 3.348 | 0.0079 to 0.0098 |
| Nb–Tl | 2 | 3.987 | 0.0002 | 0.0030 | 0.0178 | 3.972 to 4.002 | 0.0174 to 0.0183 |
| Lu–Lu from 3.39 Å | 188 | 3.458 | 0.0005 | 0.0022 | 0.0112 | 3.393 to 3.522 | 0.0094 to 0.0117 |
| Lu–Lu from 4.12 Å | 4 | 4.128 | 0.0002 | 0.0026 | 0.0166 | 4.115 to 4.141 | 0.0154 to 0.0175 |
| Lu–Tl | 32 | 3.204 | 0.0000 | 0.0020 | 0.0104 | 3.195 to 3.209 | 0.0097 to 0.0107 |
| Tl–Tl | 8 | 3.465 | 0.0000 | 0.0026 | 0.0173 | 3.465 to 3.465 | 0.0168 to 0.0177 |

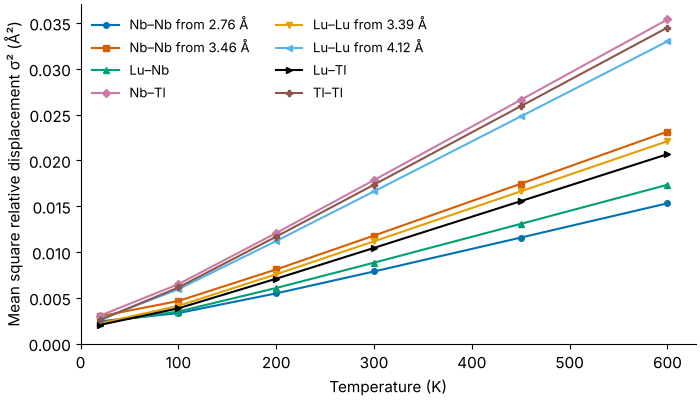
The mean σ² of each kind of near contact in S87. A stiff bond has a small value that rises slowly.

#### Pair distribution

Every pair within 13.5 Å adds a Gaussian of variance σ² at its distance. With ρᵢⱼ(r) the pairs of two elements per Å and per atom, each counted from both of its atoms, ρ the atoms per Å³ and w an element's weight, G(r) = Σ wᵢ·wⱼ·ρᵢⱼ(r)/(⟨w⟩²·r) − 4πr·ρ. Here ρ = 1/26.485. For X-rays w is taken as the atomic number, and for neutrons it is the natural element's scattering length in pymatgen's table. At 300 K, in 1/Å²:

| r (Å) | X-rays | neutrons |
| --- | --- | --- |
| 1.20 | −0.57 | −0.57 |
| 1.30 | −0.62 | −0.62 |
| 1.40 | −0.66 | −0.66 |
| 1.50 | −0.71 | −0.71 |
| 1.60 | −0.76 | −0.76 |
| 1.70 | −0.81 | −0.81 |
| 1.80 | −0.85 | −0.85 |
| 1.90 | −0.90 | −0.90 |
| 2.00 | −0.95 | −0.95 |
| 2.10 | −1.00 | −1.00 |
| 2.20 | −1.04 | −1.04 |
| 2.30 | −1.09 | −1.09 |
| 2.40 | −1.14 | −1.14 |
| 2.50 | −1.18 | −1.18 |
| 2.60 | −1.19 | −1.13 |
| 2.70 | −1.03 | −0.65 |
| 2.80 | −0.92 | −0.33 |
| 2.90 | −1.04 | −0.62 |
| 3.00 | −0.64 | −0.29 |
| 3.10 | 0.81 | 1.19 |
| 3.20 | 2.09 | 2.27 |
| 3.30 | 3.80 | 3.51 |
| 3.40 | 7.77 | 6.96 |
| 3.50 | 7.69 | 6.87 |
| 3.60 | 2.46 | 2.09 |
| 3.70 | −0.92 | −0.99 |
| 3.80 | −1.70 | −1.69 |
| 3.90 | −1.78 | −1.76 |
| 4.00 | −1.76 | −1.75 |
| 4.10 | −1.77 | −1.77 |
| 4.20 | −1.84 | −1.85 |
| 4.30 | −1.87 | −1.88 |
| 4.40 | −1.81 | −1.78 |
| 4.50 | −1.73 | −1.62 |
| 4.60 | −1.49 | −1.30 |
| 4.70 | −0.58 | −0.36 |
| 4.80 | 0.91 | 1.04 |
| 4.90 | 1.38 | 1.39 |
| 5.00 | 0.03 | 0.00 |
| 5.10 | −1.50 | −1.46 |
| 5.20 | −2.03 | −1.95 |
| 5.30 | −1.96 | −1.91 |
| 5.40 | −1.84 | −1.78 |
| 5.50 | −1.55 | −1.26 |
| 5.60 | −0.66 | 0.02 |
| 5.70 | 1.00 | 1.80 |
| 5.80 | 3.85 | 4.26 |
| 5.90 | 7.07 | 6.66 |
| 6.00 | 7.11 | 6.14 |
| 6.10 | 2.99 | 2.32 |
| 6.20 | −0.80 | −0.92 |
| 6.30 | −2.02 | −1.90 |
| 6.40 | −2.14 | −2.02 |
| 6.50 | −2.13 | −2.05 |
| 6.60 | −1.94 | −1.88 |
| 6.70 | −1.40 | −1.43 |
| 6.80 | −0.02 | −0.25 |
| 6.90 | 1.28 | 0.94 |
| 7.00 | 0.46 | 0.23 |
| 7.10 | −1.46 | −1.49 |
| 7.20 | −2.36 | −2.24 |
| 7.30 | −2.30 | −2.07 |
| 7.40 | −1.86 | −1.51 |
| 7.50 | −0.44 | −0.08 |
| 7.60 | 2.49 | 2.61 |
| 7.70 | 4.73 | 4.56 |
| 7.80 | 3.38 | 3.14 |
| 7.90 | 0.08 | 0.07 |
| 8.00 | −1.86 | −1.64 |

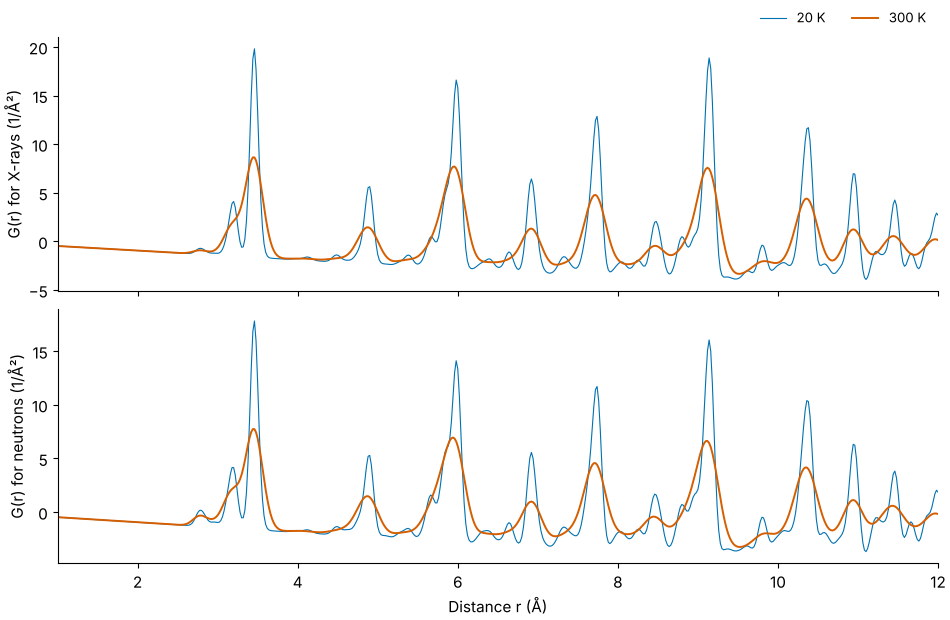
The reduced pair distribution function of S87 at 20 and 300 K, weighted for X-rays and for neutrons. The peaks' widths come from harmonic vibration alone, with no instrument's blur.

#### Kinetic energies and isotopes

An atom's kinetic energy K is half of its share of every mode's energy, and its mean force constant is its mass times its mean square angular frequency. K exceeds the classical 3kT/2 by an amount that, when hot, goes as the force constant over the mass, so among one element's sites the stiffest draws the heavy isotopes most. Modes too soft to count elsewhere are given their classical energy here. For a nominal isotope one unit heavier than the element's mean mass m, whether or not it has one, ln β = (K/kT − 3/2)/(m + 1), to first order in the mass. For the first site below at 300 K that is (40.379/25.852 − 1.5)/(92.91 + 1) = 0.66×10⁻³. Between two phases at equilibrium the difference of their 1000 ln β is the vibrational part of the fractionation, per thousand. In the heaviest elements the nucleus's size matters more.

| Element | Atoms | Nearest neighbour (Å) | K at 20 K (meV) | K at 300 K | K at 600 K | Force constant (N/m) | 1000 ln β at 300 K | At 600 K |
| --- | --- | --- | --- | --- | --- | --- | --- | --- |
| Nb | 1 | 2.765 | 13.233 | 40.379 | 78.363 | 119 | 0.66 | 0.17 |
| Nb | 1 | 2.765 | 13.344 | 40.408 | 78.377 | 121 | 0.67 | 0.17 |
| Nb | 1 | 2.761 | 13.191 | 40.378 | 78.362 | 119 | 0.66 | 0.17 |
| Nb | 1 | 2.823 | 11.379 | 39.997 | 78.169 | 91 | 0.50 | 0.13 |
| Nb | 1 | 2.823 | 11.086 | 39.942 | 78.142 | 86 | 0.48 | 0.12 |
| Nb | 1 | 2.823 | 13.326 | 40.392 | 78.369 | 120 | 0.66 | 0.17 |
| Nb | 1 | 2.823 | 13.419 | 40.409 | 78.377 | 121 | 0.67 | 0.17 |
| Nb | 1 | 2.761 | 13.180 | 40.376 | 78.361 | 119 | 0.66 | 0.17 |
| Lu | 1 | 3.208 | 7.994 | 39.356 | 77.846 | 81 | 0.13 | 0.03 |
| Lu | 1 | 3.154 | 8.091 | 39.372 | 77.854 | 83 | 0.13 | 0.03 |
| Lu | 1 | 3.437 | 7.920 | 39.335 | 77.835 | 77 | 0.12 | 0.03 |
| Lu | 1 | 3.201 | 7.969 | 39.352 | 77.844 | 80 | 0.13 | 0.03 |
| Lu | 1 | 3.423 | 8.094 | 39.361 | 77.848 | 81 | 0.13 | 0.03 |
| Lu | 1 | 3.130 | 9.055 | 39.533 | 77.935 | 105 | 0.17 | 0.04 |
| Lu | 1 | 3.448 | 7.876 | 39.329 | 77.832 | 77 | 0.12 | 0.03 |
| Lu | 1 | 3.423 | 7.578 | 39.290 | 77.813 | 71 | 0.11 | 0.03 |
| Lu | 1 | 3.442 | 7.910 | 39.333 | 77.834 | 77 | 0.12 | 0.03 |
| Lu | 1 | 3.207 | 8.014 | 39.359 | 77.847 | 81 | 0.13 | 0.03 |
| Lu | 1 | 3.449 | 7.654 | 39.300 | 77.818 | 73 | 0.11 | 0.03 |
| Lu | 1 | 3.419 | 7.616 | 39.295 | 77.815 | 72 | 0.11 | 0.03 |
| Lu | 1 | 3.209 | 7.987 | 39.354 | 77.845 | 80 | 0.13 | 0.03 |
| Lu | 1 | 3.452 | 7.614 | 39.295 | 77.815 | 72 | 0.11 | 0.03 |
| Lu | 1 | 3.449 | 7.599 | 39.293 | 77.814 | 72 | 0.11 | 0.03 |
| Lu | 1 | 3.151 | 8.140 | 39.380 | 77.858 | 84 | 0.13 | 0.03 |
| Lu | 1 | 3.449 | 7.631 | 39.297 | 77.816 | 72 | 0.11 | 0.03 |
| Lu | 1 | 3.419 | 7.792 | 39.321 | 77.828 | 75 | 0.12 | 0.03 |
| Lu | 1 | 3.393 | 7.750 | 39.316 | 77.826 | 75 | 0.12 | 0.03 |
| Lu | 1 | 3.129 | 8.187 | 39.392 | 77.864 | 86 | 0.13 | 0.03 |
| Lu | 1 | 3.449 | 7.638 | 39.298 | 77.817 | 72 | 0.11 | 0.03 |
| Lu | 1 | 3.151 | 8.137 | 39.380 | 77.858 | 84 | 0.13 | 0.03 |
| Lu | 1 | 3.453 | 7.623 | 39.296 | 77.816 | 72 | 0.11 | 0.03 |
| Lu | 1 | 3.114 | 9.110 | 39.547 | 77.942 | 107 | 0.17 | 0.04 |
| Lu | 1 | 3.393 | 7.806 | 39.323 | 77.829 | 76 | 0.12 | 0.03 |
| Lu | 1 | 3.205 | 7.966 | 39.351 | 77.843 | 80 | 0.13 | 0.03 |
| Lu | 1 | 3.449 | 7.643 | 39.299 | 77.817 | 72 | 0.11 | 0.03 |
| Lu | 1 | 3.449 | 7.645 | 39.299 | 77.817 | 72 | 0.11 | 0.03 |
| Lu | 1 | 3.437 | 7.920 | 39.335 | 77.835 | 77 | 0.12 | 0.03 |
| Lu | 1 | 3.445 | 7.892 | 39.331 | 77.833 | 77 | 0.12 | 0.03 |
| Lu | 1 | 3.449 | 7.641 | 39.298 | 77.817 | 72 | 0.11 | 0.03 |
| Lu | 1 | 3.449 | 7.632 | 39.297 | 77.816 | 72 | 0.11 | 0.03 |
| Lu | 1 | 3.207 | 8.017 | 39.359 | 77.847 | 81 | 0.13 | 0.03 |
| Lu | 1 | 3.449 | 7.630 | 39.297 | 77.816 | 72 | 0.11 | 0.03 |
| Lu | 1 | 3.449 | 7.638 | 39.298 | 77.817 | 72 | 0.11 | 0.03 |
| Lu | 1 | 3.453 | 7.615 | 39.295 | 77.815 | 72 | 0.11 | 0.03 |
| Tl | 1 | 3.197 | 6.885 | 39.213 | 77.774 | 71 | 0.08 | 0.02 |
| Tl | 1 | 3.207 | 6.848 | 39.206 | 77.770 | 70 | 0.08 | 0.02 |
| Tl | 1 | 3.207 | 6.845 | 39.205 | 77.770 | 69 | 0.08 | 0.02 |
| Tl | 1 | 3.195 | 6.869 | 39.211 | 77.773 | 70 | 0.08 | 0.02 |

### Limits

The motion is harmonic, so the peaks are symmetric. These values have no error bar of their own.
